# Simulated properties of NaFeCuO2, polymorph S59

The nominal charges in NaFeCuO2 are Na +1, Fe +2, Cu +1 and O -2. A structure search gave the polymorphs and their orderings their names. “The learned potential” is the interatomic potential of that search. Our DFT code, like VASP, is a plane-wave DFT code. These logs supplement a report on the compound, whose other calculations supply the inputs that aren't derived here.

S59, an ordered state, as partly relaxed in r²SCAN+rVV10 with no U, in fractional coordinates:
P1; a 3.004, b 15.005, c 15.696, α 86.4, β 90.0, γ 84.3
Na 0.542 0.919 0.603
Na 0.371 0.262 0.695
Na 0.223 0.553 0.023
Na 0.045 0.912 0.772
Na 0.866 0.269 0.864
Na 0.546 0.911 0.937
Na 0.364 0.276 0.058
Na 0.045 0.915 0.101
Na 0.724 0.553 0.842
Na 0.542 0.921 0.267
Na 0.039 0.924 0.433
Na 0.870 0.264 0.532
Fe 0.956 0.091 0.649
Fe 0.627 0.749 0.389
Fe 0.455 0.091 0.816
Fe 0.636 0.731 0.060
Fe 0.954 0.094 0.981
Fe 0.131 0.742 0.224
Fe 0.455 0.094 0.145
Fe 0.137 0.728 0.894
Fe 0.952 0.100 0.312
Fe 0.127 0.748 0.555
Fe 0.452 0.098 0.479
Fe 0.633 0.737 0.723
Cu 0.225 0.553 0.444
Cu 0.792 0.418 0.203
Cu 0.228 0.547 0.194
Cu 0.290 0.423 0.326
Cu 0.727 0.550 0.318
Cu 0.355 0.293 0.238
Cu 0.786 0.430 0.449
Cu 0.854 0.294 0.362
Cu 0.286 0.430 0.574
Cu 0.724 0.555 0.569
Cu 0.786 0.430 0.694
Cu 0.222 0.558 0.693
O 0.492 0.019 0.709
O 0.591 0.821 0.497
O 0.162 0.679 0.448
O 0.918 0.167 0.757
O 0.992 0.019 0.875
O 0.596 0.811 0.161
O 0.173 0.658 0.121
O 0.416 0.170 0.921
O 0.989 0.025 0.539
O 0.092 0.820 0.328
O 0.664 0.675 0.285
O 0.418 0.167 0.590
O 0.990 0.023 0.206
O 0.101 0.801 0.998
O 0.676 0.649 0.951
O 0.418 0.168 0.250
O 0.488 0.028 0.373
O 0.095 0.812 0.666
O 0.665 0.673 0.612
O 0.914 0.175 0.420
O 0.492 0.019 0.039
O 0.601 0.801 0.833
O 0.174 0.654 0.777
O 0.918 0.166 0.085
Na has 2 to 6 O at 2.24–2.42 Å; Fe has 6 O at 2.01–2.19 Å; Cu has 0 or 1 O at 1.87–2.02 Å; Cu–Cu contacts of 2.38–2.51 Å.
By those neighbours, the Na polyhedra share corners and edges with one another and form chains and sheets; the Fe polyhedra share edges with one another and form sheets; no two Cu share an anion. All the bonds between cations and anions together form isolated groups and sheets.

A calculation below may use another cell or other axes, or relax the structure again.

## Magnetism of NaFeCuO2, polymorph S59

These runs look for the magnetic ground state. They fix a Hubbard U, try several fillings of the open shells, and go on to compare spin orders where there are any to compare.

Starting structure, polymorph S59 (state S4), as r²SCAN+rVV10 relaxed it
atoms  volume (Å³ an atom)
60     11.729

Our DFT code, linear response in r²SCAN+U, polymorph S59, in a first state, with U in = Fe 4.0 eV, cell repeated 1×1×1
Crystal: 60 atoms, lattice volume = 703.711 Å³
Fe (atom 36 and its equivalents): n₀ = 5.8177, χ₀ = -0.6015 eV⁻¹, χ = -0.1428 eV⁻¹, U = 5.343 eV
Fe (atom 37 and its equivalents): n₀ = 5.7508, χ₀ = -0.2051 eV⁻¹, χ = -0.1104 eV⁻¹, U = 4.179 eV
Fe (atom 38 and its equivalents): n₀ = 5.7423, χ₀ = -0.2265 eV⁻¹, χ = -0.1139 eV⁻¹, U = 4.366 eV
Fe (atom 39 and its equivalents): n₀ = 5.7537, χ₀ = -0.2442 eV⁻¹, χ = -0.1144 eV⁻¹, U = 4.643 eV
Fe (atom 40 and its equivalents): n₀ = 5.7379, χ₀ = -0.1855 eV⁻¹, χ = -0.1078 eV⁻¹, U = 3.882 eV
Fe (atom 41 and its equivalents): n₀ = 5.7561, χ₀ = -0.2113 eV⁻¹, χ = -0.1143 eV⁻¹, U = 4.019 eV
Fe (atom 42 and its equivalents): n₀ = 5.7398, χ₀ = -0.1915 eV⁻¹, χ = -0.1088 eV⁻¹, U = 3.971 eV
Fe (atom 43 and its equivalents): n₀ = 5.8571, χ₀ = -0.2293 eV⁻¹, χ = -0.1093 eV⁻¹, U = 4.779 eV
(the other sites' lines are left out, though they count in each element's mean)

Our DFT code, linear response in r²SCAN+U, polymorph S59, in the lowest state of the search below, with U in = Fe 4.36 eV, cell repeated 1×1×1
Crystal: 60 atoms, lattice volume = 703.711 Å³
Fe (atom 36 and its equivalents): n₀ = 5.8102, χ₀ = -1.0825 eV⁻¹, χ = -0.1426 eV⁻¹, U = 6.090 eV
Fe (atom 37 and its equivalents): n₀ = 5.7393, χ₀ = -0.1935 eV⁻¹, χ = -0.1076 eV⁻¹, U = 4.126 eV
Fe (atom 38 and its equivalents): n₀ = 5.7302, χ₀ = -0.1980 eV⁻¹, χ = -0.1094 eV⁻¹, U = 4.087 eV
Fe (atom 39 and its equivalents): n₀ = 5.7415, χ₀ = -0.2203 eV⁻¹, χ = -0.1123 eV⁻¹, U = 4.359 eV
Fe (atom 40 and its equivalents): n₀ = 5.7265, χ₀ = -0.1778 eV⁻¹, χ = -0.1054 eV⁻¹, U = 3.865 eV
Fe (atom 41 and its equivalents): n₀ = 5.7434, χ₀ = -0.2179 eV⁻¹, χ = -0.1119 eV⁻¹, U = 4.342 eV
Fe (atom 42 and its equivalents): n₀ = 5.7283, χ₀ = -0.1808 eV⁻¹, χ = -0.1059 eV⁻¹, U = 3.908 eV
Fe (atom 43 and its equivalents): n₀ = 5.8498, χ₀ = -0.2080 eV⁻¹, χ = -0.1068 eV⁻¹, U = 4.552 eV
(the other sites' lines are left out, though they count in each element's mean)



Occupation-matrix control in r²SCAN+U, polymorph S59, Fe with 6 electrons: 9 of 9 starts converged (the shell has 5 high-spin fillings), and the lowest 9 are listed
start                         above lowest (eV an ion)  gap (eV)  moments (μB)
↑ z2 xz yz x2-y2 xy, ↓ z2     0.0000                    0.00      O |m| 0.23 to 0.30 Fe |m| 3.91 to 4.05
↑ z2 xz yz x2-y2 xy, ↓ x2-y2  0.0031                    0.00      O |m| 0.22 to 0.30 Fe |m| 3.82 to 4.05
↑ z2 xz yz x2-y2 xy, ↓ yz     0.4559                    0.00      O |m| 0.01 to 0.31 Fe |m| 3.01 to 4.06
↑ z2 xz yz x2-y2 xy, ↓ xz     0.6854                    0.00      O |m| 0.01 to 0.29 Fe |m| 2.98 to 4.04
↑ z2 xz yz x2-y2 xy, ↓ xy     0.6925                    0.00      O |m| 0.00 to 0.29 Fe |m| 3.04 to 4.05
↑ z2 xz yz xy, ↓ xz xy        1.3424                    0.00      O |m| 0.07 to 0.14 Fe |m| 1.04 to 1.53
↑ z2 xz yz xy, ↓ yz xy        1.3425                    0.00      O |m| 0.07 to 0.14 Fe |m| 1.04 to 1.53
↑ z2 yz xy, ↓ z2 yz xy        1.3473                    0.00      O |m| 0.02 to 0.15 Fe |m| 0.01 to 1.33
↑ xz yz xy, ↓ xz yz xy        1.3482                    0.00      O |m| 0.02 to 0.14 Fe |m| 1.03 to 1.53

Our DFT code, U-ramping in r²SCAN+U, polymorph S59 (some columns)
ramp step   1: up U = 0.0000 eV  F+E_penalty+E_count = -164925.29357703 eV  (n_scf = 52, accepted)
ramp step   2: up U = 0.2500 eV  F+E_penalty+E_count = -164924.18419162 eV  (n_scf = 30, accepted)
ramp step   3: up U = 0.5000 eV  F+E_penalty+E_count = -164923.08606284 eV  (n_scf = 31, accepted)
ramp step   4: up U = 1.0000 eV  F+E_penalty+E_count = -164920.92305416 eV  (n_scf = 38, accepted)
ramp step   5: up U = 1.5000 eV  F+E_penalty+E_count = -164918.80401957 eV  (n_scf = 31, accepted)
ramp step   6: up U = 2.2500 eV  F+E_penalty+E_count = -164915.70813798 eV  (n_scf = 37, accepted)
ramp step   7: up U = 3.0000 eV  F+E_penalty+E_count = -164912.71092860 eV  (n_scf = 31, accepted)
ramp step   8: up U = 3.7500 eV  F+E_penalty+E_count = -164909.81111829 eV  (n_scf = 41, accepted)
ramp step   9: up U = 4.3600 eV  F+E_penalty+E_count = -164907.51962450 eV  (n_scf = 26, accepted)

The routes to the ground state at that U, polymorph S59. Each is named for its start, which the run is free to leave. The fillings tried have the nominal charge's count of electrons, or one within an electron of it. Where none of them beat the state that the search began with, an element's lowest filling is that state's
route                          E (eV)         gap (eV)  moments (μB)
lowest of all                  -164907.51404  0.0       O |m| 0.23 to 0.30 Fe |m| 3.91 to 4.05
each element's lowest filling  -164907.51403  0.0       O |m| 0.23 to 0.30 Fe |m| 3.91 to 4.05
Our code's search              -164907.51404  0.0       O |m| 0.23 to 0.30 Fe |m| 3.91 to 4.05
U-ramping                      -164907.51404  0.0       O |m| 0.23 to 0.30 Fe |m| 3.91 to 4.05

The state that goes on, after relaxation of the cell and atoms in r²SCAN+U+D4, polymorph S59
state      atoms  volume (Å³ an atom)  space group  E (eV)         gap (eV)  moments (μB)
filling 1  60     11.925               Cm           -164912.47279  0.0       O |m| 0.24 to 0.30 Fe |m| 3.96 to 4.06

The primitive cell to which the supercells and wavevectors below refer, and its spins, polymorph S59
a =  -0.0002  -3.0076   0.0000  (Å; length 3.008)
b = -15.0678  -1.5049  -0.0416  (Å; length 15.143)
c =   1.0625   0.0002 -15.7856  (Å; length 15.821)
element  fractional position   moment (μB)
Fe       0.9549 0.0888 0.3523  +3.97
Fe       0.6251 0.7487 0.6120  +4.03
Fe       0.4550 0.0884 0.1857  +4.07
Fe       0.6343 0.7302 0.9418  +4.05
Fe       0.9530 0.0924 0.0204  +4.05
Fe       0.1290 0.7409 0.7766  +4.03
Fe       0.4528 0.0928 0.8563  +4.05
Fe       0.1356 0.7278 0.1082  +3.96
Fe       0.9504 0.0978 0.6893  +4.04
Fe       0.1261 0.7468 0.4460  +4.03
Fe       0.4516 0.0955 0.5210  +4.05
Fe       0.6314 0.7360 0.2774  +4.05

Collinear spin orders in r²SCAN+U, polymorph S59: the lowest 14 of 33, each against parallel spins in its own supercell (rows of the matrix on the primitive cell)
supercell    spins                     above parallel (meV a primitive cell)  gap (eV)
100/010/001  udududududud              14.022                                 0.00
100/010/001  uuuduuuduuuu              15.199                                 0.00
100/020/001  ddddddddududdddddddddddd  19.241                                 0.00
100/011/002  duddduuududuuuuuuuddudud  23.138                                 0.00
100/010/001  uduuuduuuduu              25.833                                 0.00
100/010/001  udududdddudu              32.064                                 0.00
100/010/001  uuuuuududdud              38.487                                 0.00
100/010/001  uddududuudud              41.688                                 0.00
100/010/001  uduuuddudddu              42.659                                 0.00
100/010/001  uuddduddduuu              46.556                                 0.00
100/011/002  uuuuuuddduddddddduududud  47.157                                 0.00
100/010/001  uuuduudddudd              52.201                                 0.00
100/010/001  uuududduduuu              54.107                                 0.00
100/010/001  uududdduuuuu              57.407                                 0.00

The order that is called the lowest from here on, polymorph S59
uuuuuuuuuuuu in 100/010/001

Heisenberg fit, E = −Σ J s·s′ over pairs of unit spins within 10.25 Å, polymorph S59: 33 orders, rms energy 135.578 meV, rms miss of an order that is left out 11.262 meV
pair   distance (Å)  pairs a cell  J (meV)         error (meV)
Fe–Fe  3.00–3.07     36            7.872           0.192
Fe–Fe  5.21–5.33     36            -2.909          0.222
Fe–Fe  5.45–5.64     12            0.560           0.274
Fe–Fe  5.70–5.75     6             0.348           0.392
Fe–Fe  6.02–6.12     36            0.330           0.141
Fe–Fe  6.23–6.39     11            -0.247          0.228
Fe–Fe  6.43–6.49     7             -0.465          0.272
Fe–Fe  6.94–7.13     32            -0.026          0.131
Fe–Fe  7.16–7.19     4             not determined
Fe–Fe  7.95–8.14     76            not determined
Fe–Fe  8.16–8.33     26            not determined
Fe–Fe  8.36–8.42     6             not determined
Fe–Fe  8.68–8.83     16            not determined
Fe–Fe  8.91–9.10     26            not determined
Fe–Fe  9.11–9.31     33            not determined
Fe–Fe  9.31–9.44     15            not determined
Fe–Fe  9.70–9.90     11            not determined
Fe–Fe  9.93–10.12    11            not determined
Fe–Fe  10.13–10.24   13            not determined

Our DFT code, HSE06, polymorph S59, the lowest order, run in supercell 100/010/001
Crystal: 60 atoms, lattice volume = 715.492 Å³
Magnetization: 59.2000 μB (365.6000 up, 306.4000 down)
Absolute magnetization: 60.0027 μB (∫|ρ↑−ρ↓|, with the PAW one-centre terms)
E sigma→0 (E₀):  -164703.406135 eV

Our DFT code, HSE06, polymorph S59, a rival (udududududud in 100/010/001), run in supercell 100/010/001
Crystal: 60 atoms, lattice volume = 715.492 Å³
Magnetization: 0.4000 μB (336.2000 up, 335.8000 down)
Absolute magnetization: 59.9856 μB (∫|ρ↑−ρ↓|, with the PAW one-centre terms)
E sigma→0 (E₀):  -164703.383779 eV

The lowest order after its own relaxation in r²SCAN+U+D4, polymorph S59
state         atoms  volume (Å³ an atom)  space group  E (eV)         gap (eV)  moments (μB)
lowest order  60     11.925               Cm           -164912.47279  0.0       O |m| 0.24 to 0.30 Fe |m| 3.96 to 4.06



Our DFT code, the lowest of the runs with spin–orbit coupling, polymorph S59. Fully relativistic potentials give this energy a zero of its own
Magnetization: |M| = 59.1693 μB,  M = (-19.1641, +52.6485, +19.0233) μB
E sigma→0 (E₀):  -164871.016138 eV
--- Hubbard shell moments (per corrected site; Tr N in electrons; μ in μ_B) ---
  shell 0 (Fe): Tr N=5.8183  μ_S=(-1.3442, +3.6928, +1.3342)  μ_L=(-0.0082, +0.0306, +0.0093)  μ=(-1.3524, +3.7233, +1.3435)
  shell 1 (Fe): Tr N=5.7318  μ_S=(-1.3692, +3.7614, +1.3591)  μ_L=(-0.0050, +0.0116, +0.0040)  μ=(-1.3742, +3.7730, +1.3631)
  shell 2 (Fe): Tr N=5.7238  μ_S=(-1.3730, +3.7717, +1.3628)  μ_L=(-0.0042, +0.0113, +0.0040)  μ=(-1.3771, +3.7830, +1.3668)
  shell 3 (Fe): Tr N=5.7293  μ_S=(-1.3705, +3.7651, +1.3604)  μ_L=(-0.0050, +0.0120, +0.0049)  μ=(-1.3755, +3.7771, +1.3653)
  shell 4 (Fe): Tr N=5.7192  μ_S=(-1.3742, +3.7752, +1.3640)  μ_L=(-0.0041, +0.0113, +0.0040)  μ=(-1.3784, +3.7864, +1.3680)
  (the other shells' lines are left out)

On the structure relaxed in HSE06+D4, polymorph S59 (60 atoms, Cm, 10.891 Å³ an atom). The gaps are between the points of a coarse k-mesh, and so are upper limits
method and order        E (eV)        gap (eV)  net moment (μB)  moments (μB)
HSE06+D4, lowest order  -164709.8078  0.0       59.0             O |m| 0.27 to 0.33 Fe |m| 3.93 to 4.00
runs in which some moments turned over or changed size, to under a third, and which so ended in another state than they started in: that relaxation

The lowest order's own cell after that relaxation, and its moments over 0.3 μB, polymorph S59. Some moments turned over or were lost in that relaxation, so this is no longer the lowest order
a =   0.0004  -2.9051   0.0001  (Å; length 2.905)
b = -14.8722  -1.4506  -0.0386  (Å; length 14.943)
c =   1.0500   0.0003 -15.1212  (Å; length 15.158)
element  fractional position   moment (μB)
Fe       0.9559 0.0878 0.3524  +0.93
Fe       0.6243 0.7498 0.6098  +0.91
Fe       0.4554 0.0887 0.1856  +0.93
Fe       0.6318 0.7349 0.9400  +4.00
Fe       0.9544 0.0905 0.0208  +0.92
Fe       0.1274 0.7436 0.7735  +0.93
Fe       0.4544 0.0906 0.8560  +0.92
Fe       0.1334 0.7317 0.1105  +0.94
Fe       0.9530 0.0934 0.6891  +0.92
Fe       0.1252 0.7479 0.4446  +0.92
Fe       0.4534 0.0926 0.5216  +0.93
Fe       0.6298 0.7389 0.2779  +0.92

### Limits

An order is the lowest only among the collinear ones that were tried, and on the one state of the open shells that they started from. Any temperature is for classical spins with fitted couplings. For an open f shell that isn't half filled, those leave out the shell's large anisotropy, and the temperature is no prediction.

## Charges and bonding of NaFeCuO2 in polymorph S59

It is one ordered structure, in space group Cm.

Bader's analysis divides space at the surfaces across which the electron density has no gradient, so that each nucleus has a basin. The basins were found in the density of all electrons, rebuilt from the projector-augmented waves, with the weights of Yu and Trinkle in critic2. The smooth valence density was then added up in them, since a grid can't resolve the cusps at the nuclei.

The cell has 60 atoms, and these vectors in Å, which fix the axes x, y and z and all fractional coordinates: a₁ = (3.0043, -0.0010, -0.0001); a₂ = (-1.4996, 14.9303, 0.0149); a₃ = (-0.0006, -1.0086, 15.6633). The density is that of r²SCAN+rVV10 in VASP at 600 eV, on an 11×3×2 mesh of k-points, and is tabulated on a grid of 54×256×270 points. A Hubbard U − J of 2.7 eV on the d shell of Fe is added, as calculated in VASP for this composition, chosen within the range tried to match HSE06's moment, and the structure is kept as it was relaxed, without a U and with the relaxation's own spins. That relaxation ended with no gap. The spins are parallel, as in the relaxation, which need not be the lowest order.

```
       N       E                     dE             d eps       ncg     rms          rms(c)
DAV:   1     0.167510124249E+05    0.16751E+05   -0.22182E+05 55040   0.358E+03
DAV:   2     0.458626088678E+04   -0.12165E+05   -0.11201E+05 56848   0.126E+03
DAV:   3     0.544921887169E+03   -0.40413E+04   -0.37849E+04 82096   0.882E+02
DAV:   4    -0.445534636926E+03   -0.99046E+03   -0.88288E+03 92952   0.546E+02
DAV:   5    -0.724202644625E+03   -0.27867E+03   -0.25223E+03 93788   0.382E+02
DAV:   6    -0.797879477577E+03   -0.73677E+02   -0.70577E+02 96816   0.190E+02    0.838E+01
DAV:   7    -0.558775690546E+03    0.23910E+03   -0.44096E+02 93376   0.239E+02    0.468E+01
DAV:   8    -0.551720194908E+03    0.70555E+01   -0.14940E+02 96464   0.141E+02    0.387E+01
DAV:   9    -0.548293368896E+03    0.34268E+01   -0.60550E+01 96024   0.764E+01    0.300E+01
DAV:  10    -0.548759671255E+03   -0.46630E+00   -0.20910E+01 95976   0.414E+01    0.285E+01
DAV:  11    -0.549674422004E+03   -0.91475E+00   -0.53881E+00 91496   0.316E+01    0.239E+01
DAV:  12    -0.549734682717E+03   -0.60261E-01   -0.40633E+00 90512   0.346E+01    0.142E+01
DAV:  13    -0.549864769511E+03   -0.13009E+00   -0.28291E+00 85808   0.249E+01    0.963E+00
DAV:  14    -0.550181283882E+03   -0.31651E+00   -0.10683E+00 93848   0.992E+00    0.590E+00
DAV:  15    -0.550271333743E+03   -0.90050E-01   -0.46520E-01 90384   0.124E+01    0.308E+00
DAV:  16    -0.550258010347E+03    0.13323E-01   -0.24766E-01 94048   0.585E+00    0.241E+00
DAV:  17    -0.550259619678E+03   -0.16093E-02   -0.48828E-02 90000   0.268E+00    0.179E+00
DAV:  18    -0.550247227926E+03    0.12392E-01   -0.26818E-02 86336   0.286E+00    0.818E-01
DAV:  19    -0.550245340282E+03    0.18876E-02   -0.26668E-02 93064   0.202E+00    0.384E-01
DAV:  20    -0.550246559192E+03   -0.12189E-02   -0.87617E-03 90660   0.951E-01    0.302E-01
DAV:  21    -0.550247187357E+03   -0.62817E-03   -0.23327E-03 89880   0.416E-01    0.247E-01
DAV:  22    -0.550248217369E+03   -0.10300E-02   -0.17508E-03 89652   0.565E-01    0.207E-01
DAV:  23    -0.550249414707E+03   -0.11973E-02   -0.20999E-03 91800   0.677E-01    0.182E-01
DAV:  24    -0.550250767567E+03   -0.13529E-02   -0.24782E-03 82864   0.882E-01    0.165E-01
DAV:  25    -0.550251422750E+03   -0.65518E-03   -0.19771E-03 90656   0.638E-01    0.136E-01
DAV:  26    -0.550251379214E+03    0.43537E-04   -0.69576E-04 83912   0.293E-01    0.113E-01
DAV:  27    -0.550251734349E+03   -0.35514E-03   -0.25362E-04 61736   0.298E-01    0.864E-02
DAV:  28    -0.550251972520E+03   -0.23817E-03   -0.13698E-03 84208   0.776E-01    0.641E-02
DAV:  29    -0.550252084010E+03   -0.11149E-03   -0.89797E-04 88512   0.182E-01    0.513E-02
DAV:  30    -0.550252045649E+03    0.38361E-04   -0.50237E-05 44496   0.179E-01    0.396E-02
DAV:  31    -0.550252049118E+03   -0.34686E-05   -0.42049E-05 45088   0.665E-02
   1 F= -.55025205E+03 E0= -.55022770E+03  d E =-.487052E-01  mag=    59.0351
```

This is critic2's table, with the atoms in order of atomic number. Volumes are in bohr³, each of 0.14818 Å³. The last column has the valence electrons in each basin, and the columns cp, ncp and mult, which label the sites, aren't used. Nor are Pop and Lap, the sums of the whole density and its Laplacian, which the cusps spoil.

```
* Integrated atomic properties
# Integrable properties 1 to 4
# Id   cp   ncp   Name  Z   mult     Volume            Pop             Lap          electrons
  1    1    1      O    8   --   9.02130865E+01  9.35791398E+00  9.18865881E-02  7.37235330E+00
  2    2    2      O    8   --   8.86020419E+01  9.41015671E+00 -3.63629800E-02  7.37048870E+00
  3    3    3      O    8   --   7.43745732E+01  9.26268276E+00 -3.33033588E-01  7.25455205E+00
  4    4    4      O    8   --   9.01897573E+01  9.37928222E+00  4.57164493E-02  7.39528792E+00
  5    5    5      O    8   --   9.09053308E+01  9.35903619E+00 -1.00332355E-01  7.37298617E+00
  6    6    6      O    8   --   8.96487778E+01  9.34755013E+00 -1.23212281E-01  7.36755468E+00
  7    7    7      O    8   --   8.18029360E+01  9.29997177E+00  9.65277777E-02  7.30813144E+00
  8    8    8      O    8   --   1.00205444E+02  9.37881134E+00  6.05603273E-02  7.39973929E+00
  9    9    9      O    8   --   8.91805059E+01  9.34883618E+00  4.96052912E-02  7.36583173E+00
  10   10   10     O    8   --   8.86131741E+01  9.36841426E+00  3.82005247E-02  7.36954857E+00
  11   11   11     O    8   --   7.43352197E+01  9.26241416E+00 -1.68860406E-01  7.25648989E+00
  12   12   12     O    8   --   8.77458575E+01  9.38262575E+00 -2.44918275E-02  7.38934978E+00
  13   13   13     O    8   --   8.93439942E+01  9.36102326E+00 -2.95726940E-01  7.36773104E+00
  14   14   14     O    8   --   9.07409650E+01  9.36072142E+00 -6.42594369E-03  7.36679268E+00
  15   15   15     O    8   --   1.00928898E+02  9.41921544E+00  2.32494385E-01  7.42160449E+00
  16   16   16     O    8   --   7.78789007E+01  9.24603026E+00 -5.97895841E-01  7.26043571E+00
  17   17   17     O    8   --   8.88120128E+01  9.37696163E+00  2.32035616E-02  7.36582466E+00
  18   18   18     O    8   --   8.99220428E+01  9.44109597E+00  1.92586167E-02  7.37088829E+00
  19   19   19     O    8   --   7.25348501E+01  9.28945767E+00 -2.10389874E-01  7.27405307E+00
  20   20   20     O    8   --   8.20927750E+01  9.30192208E+00  3.28516035E-02  7.30314445E+00
  21   21   21     O    8   --   9.00903810E+01  9.36177912E+00  7.03475971E-02  7.36986405E+00
  22   22   22     O    8   --   9.13747982E+01  9.40921010E+00 -1.42937315E-01  7.37489511E+00
  23   23   23     O    8   --   8.26838132E+01  9.34244649E+00 -1.82187962E-01  7.35043260E+00
  24   24   24     O    8   --   9.18234332E+01  9.34094754E+00  3.98597078E-02  7.35445726E+00
  25   25   25     Na   11  --   4.96923179E+01  1.01731942E+01 -1.11303267E-01  6.15239785E+00
  26   26   26     Na   11  --   5.74433805E+01  1.03024817E+01 -2.58088990E-01  6.20993022E+00
  27   27   27     Na   11  --   7.45700319E+01  1.01858829E+01 -2.83462885E-02  6.20700640E+00
  28   28   28     Na   11  --   5.11238778E+01  1.00495644E+01  5.51922934E-02  6.14990587E+00
  29   29   29     Na   11  --   7.93456128E+01  1.02404983E+01 -8.00787089E-02  6.22308079E+00
  30   30   30     Na   11  --   5.18117672E+01  1.01916995E+01 -8.38393654E-02  6.14819442E+00
  31   31   31     Na   11  --   7.69030730E+01  1.01167910E+01  6.46362533E-01  6.20405401E+00
  32   32   32     Na   11  --   5.06476250E+01  1.02012534E+01 -4.74589076E-03  6.15086491E+00
  33   33   33     Na   11  --   7.07515525E+01  1.01826333E+01  2.09892040E-02  6.20983638E+00
  34   34   34     Na   11  --   4.94358523E+01  1.03357824E+01  1.68733125E-01  6.15293901E+00
  35   35   35     Na   11  --   4.90851856E+01  1.01596779E+01 -5.66286497E-02  6.15317060E+00
  36   36   36     Na   11  --   5.42029312E+01  1.01150635E+01  1.62473664E-01  6.19731171E+00
  37   37   37     Fe   26  --   5.26677544E+01  2.34934618E+01 -1.46107242E-04  1.41469318E+01
  38   38   38     Fe   26  --   5.10515841E+01  2.36979793E+01  7.87679353E-02  1.41204538E+01
  39   39   39     Fe   26  --   5.22893242E+01  2.30899492E+01  1.21789552E-02  1.41386169E+01
  40   40   40     Fe   26  --   5.31782215E+01  2.54126408E+01  1.40049496E-01  1.41534012E+01
  41   41   41     Fe   26  --   5.17386544E+01  2.40016151E+01  8.12103473E-02  1.41224170E+01
  42   42   42     Fe   26  --   5.16340869E+01  2.38163839E+01  5.47209294E-02  1.41345530E+01
  43   43   43     Fe   26  --   5.16073935E+01  2.40794751E+01  1.03830535E-01  1.41189257E+01
  44   44   44     Fe   26  --   5.42379876E+01  2.34317303E+01  1.61552090E-02  1.41883285E+01
  45   45   45     Fe   26  --   5.20159001E+01  2.35759989E+01 -1.11430483E-02  1.41236897E+01
  46   46   46     Fe   26  --   5.12614012E+01  2.34131020E+01  3.76918985E-02  1.41220820E+01
  47   47   47     Fe   26  --   5.27254529E+01  2.36857047E+01 -3.03992742E-02  1.41400469E+01
  48   48   48     Fe   26  --   5.20248287E+01  2.35300688E+01  4.17874731E-04  1.41308424E+01
  49   49   49     Cu   29  --   7.64751140E+01  2.83130701E+01  3.85863401E-01  1.07483912E+01
  50   50   50     Cu   29  --   1.51157957E+02  2.92642783E+01  1.17131016E-01  1.12356193E+01
  51   51   51     Cu   29  --   9.94605580E+01  2.87623281E+01  3.44011671E-01  1.08242764E+01
  52   52   52     Cu   29  --   7.64715321E+01  2.82611347E+01 -5.55268634E-03  1.09869050E+01
  53   53   53     Cu   29  --   7.67352697E+01  2.87047552E+01 -5.17969087E-01  1.07592688E+01
  54   54   54     Cu   29  --   9.89102161E+01  3.23845386E+01 -3.04457732E-01  1.08357144E+01
  55   55   55     Cu   29  --   9.05553629E+01  2.92384237E+01  7.60346660E-02  1.10810539E+01
  56   56   56     Cu   29  --   9.21259124E+01  2.82580777E+01 -1.60158999E-01  1.07754376E+01
  57   57   57     Cu   29  --   1.07286618E+02  2.98185023E+01 -1.01976741E-01  1.12216575E+01
  58   58   58     Cu   29  --   7.56963772E+01  2.85632783E+01  2.64460316E-01  1.07358379E+01
  59   59   59     Cu   29  --   2.19099528E+02  2.87563350E+01  3.86247676E-01  1.16433925E+01
  60   60   60     Cu   29  --   9.54863377E+01  2.98930197E+01 -9.74347814E-02  1.07996234E+01
  61    --   --    ??   --  --   9.24121992E+00  3.00016934E-02  8.96448335E-02  2.99950577E-02
  62    --   --    ??   --  --   1.42249377E+01  4.63967489E-02  3.39541020E-03  4.63838882E-02
  63    --   --    ??   --  --   2.11819001E+01  6.91661719E-02  6.87647221E-03  6.91452075E-02
  64    --   --    ??   --  --   1.82064993E+00  5.87988096E-03  2.11750360E-02  5.88067080E-03
------------------------------------------------------------------------------------------------
  Sum                            4.74141886E+03  9.82260325E+02  9.34911870E-14  5.52000001E+02
```

critic2 took 12.0 s, reading the grids included, with 16 threads (AMD EPYC).

The basins hold 552.000 of the cell's 552 valence electrons, and fill 702.61 of its 702.61 Å³. An atom's charge is the valence count that the calculation gives it, less the electrons N in its basin. Its radius is that of a sphere of the basin's volume.

The moments are sums of VASP's spin density in soft-edged spheres round the atoms, as large as can be without overlapping (radii O 0.85 Å, Fe 0.91 Å). They miss the spin between the spheres, so they can lie below VASP's projected moments.

| Site | Atoms | Fractional position | Valence | N | Charge (e) | Volume (Å³) | Radius (Å) | Moment in a sphere (μB) |
| --- | --- | --- | --- | --- | --- | --- | --- | --- |
| Na1 | 1 | 0.539 0.081 0.603 | 7 | 6.152 | +0.848 | 7.36 | 1.21 | 0.00 |
| Na2 | 1 | 0.368 0.738 0.695 | 7 | 6.210 | +0.790 | 8.51 | 1.27 | 0.00 |
| Na3 | 1 | 0.224 0.447 0.023 | 7 | 6.207 | +0.793 | 11.05 | 1.38 | 0.00 |
| Na4 | 1 | 0.042 0.088 0.772 | 7 | 6.150 | +0.850 | 7.58 | 1.22 | 0.00 |
| Na5 | 1 | 0.864 0.731 0.864 | 7 | 6.223 | +0.777 | 11.76 | 1.41 | 0.00 |
| Na6 | 1 | 0.543 0.089 0.937 | 7 | 6.148 | +0.852 | 7.68 | 1.22 | 0.00 |
| Na7 | 1 | 0.360 0.724 0.058 | 7 | 6.204 | +0.796 | 11.40 | 1.40 | 0.00 |
| Na8 | 1 | 0.041 0.085 0.101 | 7 | 6.151 | +0.849 | 7.51 | 1.21 | 0.00 |
| Na9 | 1 | 0.723 0.447 0.842 | 7 | 6.210 | +0.790 | 10.48 | 1.36 | 0.00 |
| Na10 | 1 | 0.537 0.079 0.267 | 7 | 6.153 | +0.847 | 7.33 | 1.20 | 0.00 |
| Na11 | 1 | 0.037 0.076 0.433 | 7 | 6.153 | +0.847 | 7.27 | 1.20 | 0.00 |
| Na12 | 1 | 0.866 0.736 0.532 | 7 | 6.197 | +0.803 | 8.03 | 1.24 | 0.00 |
| Fe1 | 1 | 0.953 0.909 0.649 | 16 | 14.147 | +1.853 | 7.80 | 1.23 | +4.01 |
| Fe2 | 1 | 0.624 0.251 0.389 | 16 | 14.120 | +1.880 | 7.57 | 1.22 | +4.01 |
| Fe3 | 1 | 0.453 0.909 0.816 | 16 | 14.139 | +1.861 | 7.75 | 1.23 | +4.01 |
| Fe4 | 1 | 0.633 0.269 0.060 | 16 | 14.153 | +1.847 | 7.88 | 1.23 | +3.99 |
| Fe5 | 1 | 0.952 0.905 0.981 | 16 | 14.122 | +1.878 | 7.67 | 1.22 | +4.03 |
| Fe6 | 1 | 0.128 0.258 0.224 | 16 | 14.135 | +1.865 | 7.65 | 1.22 | +4.00 |
| Fe7 | 1 | 0.452 0.906 0.145 | 16 | 14.119 | +1.881 | 7.65 | 1.22 | +4.03 |
| Fe8 | 1 | 0.135 0.272 0.894 | 16 | 14.188 | +1.812 | 8.04 | 1.24 | +3.95 |
| Fe9 | 1 | 0.949 0.900 0.312 | 16 | 14.124 | +1.876 | 7.71 | 1.23 | +4.01 |
| Fe10 | 1 | 0.125 0.252 0.555 | 16 | 14.122 | +1.878 | 7.60 | 1.22 | +4.01 |
| Fe11 | 1 | 0.450 0.902 0.479 | 16 | 14.140 | +1.860 | 7.81 | 1.23 | +4.00 |
| Fe12 | 1 | 0.631 0.263 0.723 | 16 | 14.131 | +1.869 | 7.71 | 1.23 | +4.01 |
| Cu1 | 1 | 0.222 0.447 0.444 | 11 | 10.748 | +0.252 | 11.33 | 1.39 | +0.02 |
| Cu2 | 1 | 0.789 0.582 0.203 | 11 | 11.236 | -0.236 | 22.40 | 1.75 | 0.00 |
| Cu3 | 1 | 0.225 0.453 0.194 | 11 | 10.824 | +0.176 | 14.74 | 1.52 | +0.03 |
| Cu4 | 1 | 0.287 0.577 0.326 | 11 | 10.987 | +0.013 | 11.33 | 1.39 | -0.01 |
| Cu5 | 1 | 0.724 0.450 0.318 | 11 | 10.759 | +0.241 | 11.37 | 1.39 | +0.02 |
| Cu6 | 1 | 0.352 0.707 0.238 | 11 | 10.836 | +0.164 | 14.66 | 1.52 | +0.02 |
| Cu7 | 1 | 0.784 0.570 0.449 | 11 | 11.081 | -0.081 | 13.42 | 1.47 | 0.00 |
| Cu8 | 1 | 0.852 0.706 0.362 | 11 | 10.775 | +0.225 | 13.65 | 1.48 | +0.03 |
| Cu9 | 1 | 0.284 0.570 0.574 | 11 | 11.222 | -0.222 | 15.90 | 1.56 | 0.00 |
| Cu10 | 1 | 0.721 0.445 0.569 | 11 | 10.736 | +0.264 | 11.22 | 1.39 | +0.03 |
| Cu11 | 1 | 0.784 0.570 0.694 | 11 | 11.643 | -0.643 | 32.47 | 1.98 | 0.00 |
| Cu12 | 1 | 0.220 0.442 0.693 | 11 | 10.800 | +0.200 | 14.15 | 1.50 | +0.03 |
| O1 | 1 | 0.489 0.981 0.709 | 6 | 7.372 | -1.372 | 13.37 | 1.47 | +0.29 |
| O2 | 1 | 0.588 0.179 0.497 | 6 | 7.370 | -1.370 | 13.13 | 1.46 | +0.29 |
| O3 | 1 | 0.159 0.321 0.448 | 6 | 7.255 | -1.255 | 11.02 | 1.38 | +0.27 |
| O4 | 1 | 0.915 0.833 0.757 | 6 | 7.395 | -1.395 | 13.36 | 1.47 | +0.28 |
| O5 | 1 | 0.989 0.981 0.875 | 6 | 7.373 | -1.373 | 13.47 | 1.48 | +0.29 |
| O6 | 1 | 0.593 0.189 0.161 | 6 | 7.368 | -1.368 | 13.28 | 1.47 | +0.30 |
| O7 | 1 | 0.169 0.342 0.121 | 6 | 7.308 | -1.308 | 12.12 | 1.43 | +0.26 |
| O8 | 1 | 0.414 0.830 0.921 | 6 | 7.400 | -1.400 | 14.85 | 1.52 | +0.29 |
| O9 | 1 | 0.986 0.975 0.539 | 6 | 7.366 | -1.366 | 13.22 | 1.47 | +0.30 |
| O10 | 1 | 0.088 0.180 0.328 | 6 | 7.370 | -1.370 | 13.13 | 1.46 | +0.29 |
| O11 | 1 | 0.661 0.325 0.285 | 6 | 7.256 | -1.256 | 11.02 | 1.38 | +0.28 |
| O12 | 1 | 0.415 0.833 0.590 | 6 | 7.389 | -1.389 | 13.00 | 1.46 | +0.28 |
| O13 | 1 | 0.987 0.977 0.206 | 6 | 7.368 | -1.368 | 13.24 | 1.47 | +0.30 |
| O14 | 1 | 0.098 0.199 0.998 | 6 | 7.367 | -1.367 | 13.45 | 1.48 | +0.30 |
| O15 | 1 | 0.675 0.351 0.951 | 6 | 7.422 | -1.422 | 14.96 | 1.53 | +0.26 |
| O16 | 1 | 0.415 0.832 0.250 | 6 | 7.260 | -1.260 | 11.54 | 1.40 | +0.27 |
| O17 | 1 | 0.485 0.972 0.373 | 6 | 7.366 | -1.366 | 13.16 | 1.46 | +0.29 |
| O18 | 1 | 0.093 0.188 0.666 | 6 | 7.371 | -1.371 | 13.33 | 1.47 | +0.29 |
| O19 | 1 | 0.662 0.327 0.612 | 6 | 7.274 | -1.274 | 10.75 | 1.37 | +0.26 |
| O20 | 1 | 0.911 0.825 0.420 | 6 | 7.303 | -1.303 | 12.16 | 1.43 | +0.27 |
| O21 | 1 | 0.489 0.981 0.039 | 6 | 7.370 | -1.370 | 13.35 | 1.47 | +0.30 |
| O22 | 1 | 0.598 0.199 0.833 | 6 | 7.375 | -1.375 | 13.54 | 1.48 | +0.28 |
| O23 | 1 | 0.172 0.346 0.777 | 6 | 7.350 | -1.350 | 12.25 | 1.43 | +0.24 |
| O24 | 1 | 0.915 0.834 0.085 | 6 | 7.354 | -1.354 | 13.61 | 1.48 | +0.31 |

The density also has 4 maxima away from the nuclei, whose 0.15 electrons a cell belong to no atom here. The largest holds 0.07.

For an error bar the charges were found again in r²SCAN+U with lighter settings: 500 eV, a 3×1×1 mesh, a grid of 48×216×216 points and no rVV10.

```
* Integrated atomic properties
# Integrable properties 1 to 4
# Id   cp   ncp   Name  Z   mult     Volume            Pop             Lap          electrons
  1    1    1      O    8   --   9.01386454E+01  9.39443077E+00 -4.61925474E-02  7.37340833E+00
  2    2    2      O    8   --   8.84495977E+01  9.34864033E+00  1.57182416E-02  7.36882437E+00
  3    3    3      O    8   --   7.42681362E+01  9.22609866E+00  2.00430499E-02  7.25313167E+00
  4    4    4      O    8   --   9.01926424E+01  9.39586013E+00  3.65931936E-02  7.40242026E+00
  5    5    5      O    8   --   9.07803043E+01  9.40832180E+00  7.56527413E-02  7.37346592E+00
  6    6    6      O    8   --   8.95442669E+01  9.36684120E+00 -3.45849757E-02  7.36665818E+00
  7    7    7      O    8   --   8.14946849E+01  9.37389333E+00  2.03293407E-01  7.30919415E+00
  8    8    8      O    8   --   1.00991050E+02  9.46062469E+00  3.07862071E-02  7.40702828E+00
  9    9    9      O    8   --   8.91168914E+01  9.31665185E+00 -4.45611923E-02  7.36722533E+00
  10   10   10     O    8   --   8.84843865E+01  9.43321484E+00 -5.06458288E-02  7.36853070E+00
  11   11   11     O    8   --   7.41819282E+01  9.22196621E+00 -1.67974747E-01  7.25376469E+00
  12   12   12     O    8   --   8.79557766E+01  9.39928721E+00  1.44785935E-02  7.39737075E+00
  13   13   13     O    8   --   8.92147402E+01  9.33447770E+00 -5.65799536E-02  7.36795727E+00
  14   14   14     O    8   --   9.06941108E+01  9.33817736E+00  2.58847728E-02  7.36834962E+00
  15   15   15     O    8   --   1.01433690E+02  9.38083849E+00 -4.35968991E-02  7.42868111E+00
  16   16   16     O    8   --   7.77519076E+01  9.37722757E+00 -3.92835360E-03  7.25894815E+00
  17   17   17     O    8   --   8.87308084E+01  9.34604296E+00  1.66027219E-01  7.36751133E+00
  18   18   18     O    8   --   8.97705163E+01  9.34648511E+00  1.91681629E-02  7.37067613E+00
  19   19   19     O    8   --   7.25084779E+01  9.28831346E+00  5.05299445E-02  7.27418545E+00
  20   20   20     O    8   --   8.18046487E+01  9.28456273E+00 -2.45121768E-02  7.30298212E+00
  21   21   21     O    8   --   8.99397306E+01  9.32294170E+00  6.02105928E-02  7.36903972E+00
  22   22   22     O    8   --   9.11920066E+01  9.46374353E+00  1.29571429E-01  7.37521809E+00
  23   23   23     O    8   --   8.27538224E+01  9.37835016E+00  3.02594047E-02  7.35650711E+00
  24   24   24     O    8   --   9.19942083E+01  9.37654108E+00 -6.97742066E-02  7.35896293E+00
  25   25   25     Na   11  --   4.97717993E+01  1.00865939E+01 -2.82532764E-03  6.15214277E+00
  26   26   26     Na   11  --   5.76279740E+01  1.01019357E+01 -4.71815926E-02  6.20986057E+00
  27   27   27     Na   11  --   7.64492510E+01  1.01786949E+01 -2.04394037E-01  6.20476775E+00
  28   28   28     Na   11  --   5.11821939E+01  1.03225334E+01 -7.31301119E-02  6.14932060E+00
  29   29   29     Na   11  --   7.92541736E+01  1.00855260E+01 -7.40095944E-02  6.21028371E+00
  30   30   30     Na   11  --   5.19019974E+01  1.00658575E+01 -1.21017578E-01  6.14789177E+00
  31   31   31     Na   11  --   7.81568476E+01  1.00317700E+01  8.15947663E-02  6.19686598E+00
  32   32   32     Na   11  --   5.07459223E+01  1.00771331E+01  1.48476437E-02  6.15046223E+00
  33   33   33     Na   11  --   7.32000480E+01  1.01263464E+01  5.22468354E-02  6.21098504E+00
  34   34   34     Na   11  --   4.95422251E+01  1.01293030E+01  1.02178918E-01  6.15293022E+00
  35   35   35     Na   11  --   4.91722917E+01  9.98437939E+00 -1.24497347E-01  6.15293233E+00
  36   36   36     Na   11  --   5.43282912E+01  1.02726614E+01 -4.11663117E-02  6.19401330E+00
  37   37   37     Fe   26  --   5.29485813E+01  2.38443161E+01  3.85681849E-02  1.41600582E+01
  38   38   38     Fe   26  --   5.12116410E+01  2.54603742E+01 -3.50347828E-02  1.41239719E+01
  39   39   39     Fe   26  --   5.25688118E+01  2.34938930E+01  7.33646668E-02  1.41495611E+01
  40   40   40     Fe   26  --   5.34210743E+01  2.46208512E+01 -1.24635043E-01  1.41579725E+01
  41   41   41     Fe   26  --   5.18947444E+01  2.34408914E+01  1.15264349E-02  1.41245402E+01
  42   42   42     Fe   26  --   5.17361843E+01  2.32325367E+01  1.59063816E-01  1.41324593E+01
  43   43   43     Fe   26  --   5.17178663E+01  2.31008998E+01  1.13239950E-02  1.41186037E+01
  44   44   44     Fe   26  --   5.45286659E+01  2.37082465E+01  2.22457545E-02  1.42051975E+01
  45   45   45     Fe   26  --   5.21974408E+01  2.27992652E+01 -2.58187952E-02  1.41269055E+01
  46   46   46     Fe   26  --   5.14058059E+01  2.34156696E+01  7.39938713E-02  1.41249705E+01
  47   47   47     Fe   26  --   5.28794003E+01  2.30005918E+01 -2.36790721E-02  1.41426435E+01
  48   48   48     Fe   26  --   5.23452668E+01  2.41445667E+01  7.66535248E-02  1.41442026E+01
  49   49   49     Cu   29  --   7.63926867E+01  2.75282783E+01 -5.55547735E-02  1.07454689E+01
  50   50   50     Cu   29  --   1.58369394E+02  2.91811231E+01  4.14312023E-02  1.12585712E+01
  51   51   51     Cu   29  --   9.97512849E+01  3.18061975E+01 -2.65134484E-01  1.08256803E+01
  52   52   52     Cu   29  --   7.63109154E+01  2.76603516E+01  1.27178660E-01  1.09736313E+01
  53   53   53     Cu   29  --   7.70349657E+01  2.74754980E+01  2.93110675E-01  1.07712118E+01
  54   54   54     Cu   29  --   9.94592004E+01  2.77634098E+01 -7.32983221E-03  1.08510372E+01
  55   55   55     Cu   29  --   8.99307557E+01  2.90749344E+01 -2.00233410E-01  1.10598855E+01
  56   56   56     Cu   29  --   9.29451814E+01  2.81410886E+01  2.38140961E-01  1.07959978E+01
  57   57   57     Cu   29  --   1.06153950E+02  2.89680608E+01 -5.60793290E-02  1.11847016E+01
  58   58   58     Cu   29  --   7.59798365E+01  2.86330041E+01 -3.46856710E-01  1.07429086E+01
  59   59   59     Cu   29  --   2.13630099E+02  3.00424851E+01  2.97911553E-01  1.16306008E+01
  60   60   60     Cu   29  --   9.60672221E+01  2.73953903E+01 -6.45214518E-02  1.07789769E+01
  61    --   --    ??   --  --   5.09907339E+00  1.40561529E-02 -1.65344807E-01  1.39948683E-02
  62    --   --    ??   --  --   3.37746540E+00  9.19463924E-03 -3.47759351E-02  9.16336334E-03
  63    --   --    ??   --  --   8.25351836E+00  2.26269902E-02  2.48616704E-02  2.25331086E-02
  64    --   --    ??   --  --   9.95531371E+00  2.71703287E-02  4.14217263E-02  2.70640341E-02
  65    --   --    ??   --  --   7.75661346E+00  2.13098667E-02 -1.05039891E-02  2.12248022E-02
  66    --   --    ??   --  --   2.09555784E-01  5.81966130E-04  1.04983047E-02  5.79851174E-04
  67    --   --    ??   --  --   1.71711266E-01  4.76109940E-04 -4.00170884E-04  4.74107794E-04
  68    --   --    ??   --  --   9.38412210E-01  2.56491577E-03 -2.51823083E-02  2.55698490E-03
  69    --   --    ??   --  --   5.62246735E-02  1.52952558E-04  1.27755009E-03  1.52410376E-04
------------------------------------------------------------------------------------------------
  Sum                            4.74141886E+03  9.74076325E+02  2.33113095E-12  5.52000000E+02
```

critic2 took 6.7 s, reading the grids included, with 16 threads (AMD EPYC).

The error bar is the size of the change in each element's mean. It covers the settings, but neither the functional nor the choice of how to divide space.

| Element | First run (e) | Lighter settings (e) | ± |
| --- | --- | --- | --- |
| Na | +0.820 | +0.822 | 0.002 |
| Fe | +1.863 | +1.857 | 0.006 |
| Cu | +0.029 | +0.032 | 0.002 |
| O | -1.350 | -1.352 | 0.002 |

Hirshfeld's rule divides space otherwise. It shares the density at each point among the atoms in proportion to their free, neutral densities, and usually gives smaller charges. Here it was applied to the smooth valence density of the first run.

```
* Integrated atomic properties
# Integrable properties 1 to 4
# Id   cp   ncp   Name  Z   mult     Volume            Pop             Lap          electrons
  1    1    1      O    8   --   5.34372828E+01  8.33948115E+00 -2.48475899E+00  6.35994219E+00
  2    2    2      O    8   --   5.30420165E+01  8.40370076E+00 -2.44778893E+00  6.37008897E+00
  3    3    3      O    8   --   4.78840636E+01  8.32545782E+00 -2.26696905E+00  6.32052215E+00
  4    4    4      O    8   --   5.36342695E+01  8.36217993E+00 -2.44405663E+00  6.38391847E+00
  5    5    5      O    8   --   5.37491563E+01  8.34226332E+00 -2.48372948E+00  6.36215754E+00
  6    6    6      O    8   --   5.33788200E+01  8.33775132E+00 -2.45660539E+00  6.36383098E+00
  7    7    7      O    8   --   5.07615071E+01  8.32790896E+00 -2.32198333E+00  6.33913994E+00
  8    8    8      O    8   --   5.59908117E+01  8.35900530E+00 -2.43058781E+00  6.38546064E+00
  9    9    9      O    8   --   5.31690114E+01  8.33560717E+00 -2.47599313E+00  6.35863124E+00
  10   10   10     O    8   --   5.30917982E+01  8.36363393E+00 -2.44044735E+00  6.37074554E+00
  11   11   11     O    8   --   4.78604451E+01  8.32172168E+00 -2.27453762E+00  6.31910982E+00
  12   12   12     O    8   --   5.28728883E+01  8.37246792E+00 -2.42356081E+00  6.38513675E+00
  13   13   13     O    8   --   5.33793039E+01  8.35636017E+00 -2.45135337E+00  6.36897334E+00
  14   14   14     O    8   --   5.36952639E+01  8.34549229E+00 -2.47749382E+00  6.35768282E+00
  15   15   15     O    8   --   5.63828371E+01  8.39129109E+00 -2.42969157E+00  6.39893216E+00
  16   16   16     O    8   --   4.91170214E+01  8.29789673E+00 -2.26540658E+00  6.31534810E+00
  17   17   17     O    8   --   5.31274335E+01  8.36911023E+00 -2.45812450E+00  6.36406079E+00
  18   18   18     O    8   --   5.35139700E+01  8.43245722E+00 -2.46532113E+00  6.36821724E+00
  19   19   19     O    8   --   4.68585947E+01  8.33086690E+00 -2.32868127E+00  6.31800905E+00
  20   20   20     O    8   --   5.07909115E+01  8.33097825E+00 -2.33673690E+00  6.33512705E+00
  21   21   21     O    8   --   5.35982109E+01  8.35129684E+00 -2.46866562E+00  6.36527943E+00
  22   22   22     O    8   --   5.38002101E+01  8.38848182E+00 -2.49558264E+00  6.36033158E+00
  23   23   23     O    8   --   5.11585375E+01  8.34738679E+00 -2.37745839E+00  6.35842823E+00
  24   24   24     O    8   --   5.51142942E+01  8.36641287E+00 -2.34238188E+00  6.38591220E+00
  25   25   25     Na   11  --   7.94460274E+01  1.08105526E+01  1.68271874E+00  6.79338808E+00
  26   26   26     Na   11  --   9.95247874E+01  1.09524423E+01  1.27349681E+00  6.85717206E+00
  27   27   27     Na   11  --   1.41375368E+02  1.08047807E+01  1.14042818E+00  6.82483818E+00
  28   28   28     Na   11  --   8.19257187E+01  1.06822677E+01  1.69104217E+00  6.78590241E+00
  29   29   29     Na   11  --   1.44890909E+02  1.08234404E+01  1.02799126E+00  6.80687316E+00
  30   30   30     Na   11  --   8.29952180E+01  1.08216125E+01  1.70329253E+00  6.78118806E+00
  31   31   31     Na   11  --   1.47063292E+02  1.07375970E+01  1.14934199E+00  6.82399400E+00
  32   32   32     Na   11  --   8.11635920E+01  1.08356816E+01  1.70303099E+00  6.78852982E+00
  33   33   33     Na   11  --   1.31960523E+02  1.08165392E+01  1.17625823E+00  6.84110531E+00
  34   34   34     Na   11  --   7.92531182E+01  1.09757018E+01  1.70079778E+00  6.79626053E+00
  35   35   35     Na   11  --   7.85588919E+01  1.08003290E+01  1.69664880E+00  6.79739354E+00
  36   36   36     Na   11  --   8.87045040E+01  1.07892702E+01  1.41863475E+00  6.86620855E+00
  37   37   37     Fe   26  --   9.44673675E+01  2.48647850E+01  3.22556992E+00  1.55026540E+01
  38   38   38     Fe   26  --   9.24566798E+01  2.51153957E+01  3.42385082E+00  1.55222909E+01
  39   39   39     Fe   26  --   9.48988654E+01  2.44724176E+01  3.23636729E+00  1.55060292E+01
  40   40   40     Fe   26  --   9.64941609E+01  2.67880316E+01  3.24272193E+00  1.55145113E+01
  41   41   41     Fe   26  --   9.58516314E+01  2.54007288E+01  3.26015999E+00  1.55069255E+01
  42   42   42     Fe   26  --   9.28492377E+01  2.52197906E+01  3.37968762E+00  1.55225471E+01
  43   43   43     Fe   26  --   9.52845306E+01  2.54864075E+01  3.35629857E+00  1.55108802E+01
  44   44   44     Fe   26  --   9.75820853E+01  2.47890027E+01  3.19809259E+00  1.55312963E+01
  45   45   45     Fe   26  --   9.43036167E+01  2.49784980E+01  3.38282361E+00  1.55112082E+01
  46   46   46     Fe   26  --   9.22397599E+01  2.48292750E+01  3.42445280E+00  1.55224501E+01
  47   47   47     Fe   26  --   9.53865353E+01  2.50662536E+01  3.28915101E+00  1.55055879E+01
  48   48   48     Fe   26  --   9.33805518E+01  2.49318672E+01  3.34634804E+00  1.55170710E+01
  49   49   49     Cu   29  --   8.11223993E+01  2.84759392E+01  3.18611095E-01  1.09152743E+01
  50   50   50     Cu   29  --   1.08266629E+02  2.90502650E+01 -1.93614135E-01  1.10232892E+01
  51   51   51     Cu   29  --   9.80912907E+01  2.88395172E+01  2.19142076E-01  1.09078765E+01
  52   52   52     Cu   29  --   7.79201229E+01  2.82773540E+01  3.94272694E-02  1.10031041E+01
  53   53   53     Cu   29  --   8.14497037E+01  2.88642198E+01  3.08312405E-01  1.09227212E+01
  54   54   54     Cu   29  --   9.84156385E+01  3.24567029E+01  1.22663857E-01  1.09135556E+01
  55   55   55     Cu   29  --   8.68565541E+01  2.91662064E+01 -1.20946767E-01  1.10108177E+01
  56   56   56     Cu   29  --   9.36777865E+01  2.83716491E+01  2.31183814E-01  1.08950819E+01
  57   57   57     Cu   29  --   9.29012738E+01  2.96107075E+01 -2.98939212E-01  1.10173980E+01
  58   58   58     Cu   29  --   8.01990853E+01  2.87300318E+01  3.27108470E-01  1.09069341E+01
  59   59   59     Cu   29  --   1.18694150E+02  2.81435455E+01 -4.87953031E-01  1.10358664E+01
  60   60   60     Cu   29  --   9.23585922E+01  2.99823083E+01  2.53713934E-01  1.08967901E+01
------------------------------------------------------------------------------------------------
  Sum                            4.74141886E+03  9.82260325E+02 -2.46212994E-10  5.52000001E+02
```

critic2 took 37.6 s, reading the grids included, with 16 threads (AMD EPYC).

| Element | Valence | Mean N | Hirshfeld charge (e) | Bader charge (e) |
| --- | --- | --- | --- | --- |
| Na | 7 | 6.814 | +0.186 | +0.820 |
| Fe | 16 | 15.514 | +0.486 | +1.863 |
| Cu | 11 | 10.954 | +0.046 | +0.029 |
| O | 6 | 6.359 | -0.359 | -1.350 |

The nominal charges are oxidation states that were assumed with the composition, and not calculated, so they need not be this structure's. Against them the mean Bader charges are Na +0.82 for +1 (82%), Fe +1.86 for +2 (93%), Cu +0.03 for +1 (3%) and O -1.35 for -2 (68%).

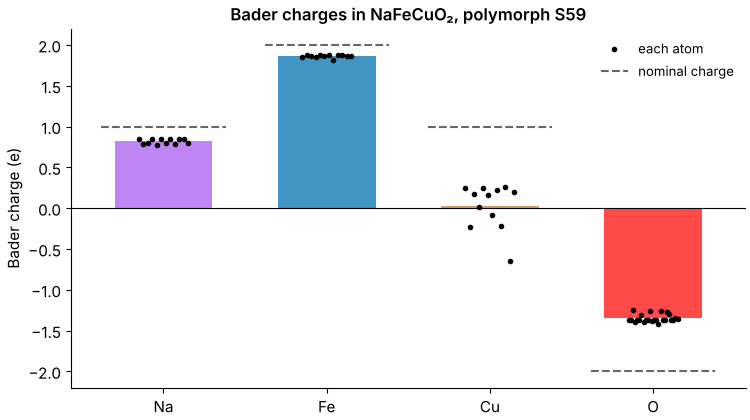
The Bader charge of each atom (dots) and each element's mean (bars), with the assumed nominal charges (dashed).

Neighbours are pairs with no third atom in the sphere that they span, and within 1.2 times either atom's nearest distance, with each distance scaled by the two covalent radii. A contact with under a fifth of the density of the densest one between the same elements is left out, as is one whose line dips twice. Along each pair's straight line the density of all electrons was interpolated, and its least value found. That lies close to the bond critical point of an unbent bond. It is low where closed shells touch, and higher where electrons are shared. Its place divides the distance into two radii.

| Pair | Distance (Å) | In the cell | Least density (e/Å³) | First radius (Å) | Second radius (Å) |
| --- | --- | --- | --- | --- | --- |
| Cu6–O16 | 1.873 | 1 | 0.745 | 0.92 | 0.96 |
| Cu1–O3 | 1.884 | 1 | 0.725 | 0.92 | 0.96 |
| Cu5–O11 | 1.902 | 1 | 0.693 | 0.93 | 0.97 |
| Cu10–O19 | 1.923 | 1 | 0.664 | 0.94 | 0.98 |
| Cu3–O7 | 1.949 | 1 | 0.623 | 0.96 | 0.99 |
| Cu8–O20 | 1.951 | 1 | 0.617 | 0.96 | 1.00 |
| Cu12–O23 | 2.016 | 1 | 0.534 | 0.99 | 1.03 |
| Fe5–O24 | 2.006 | 1 | 0.609 | 0.98 | 1.02 |
| Fe6–O11 | 2.015 | 2 | 0.584 | 0.99 | 1.03 |
| Fe2–O11 | 2.018 | 1 | 0.582 | 0.99 | 1.03 |
| Fe10–O3 | 2.018 | 1 | 0.581 | 0.99 | 1.03 |
| Fe2–O3 | 2.021 | 2 | 0.578 | 0.99 | 1.03 |
| Fe8–O14 | 2.023 | 1 | 0.573 | 0.99 | 1.03 |
| Fe12–O22 | 2.024 | 1 | 0.578 | 0.99 | 1.03 |
| Fe9–O16 | 2.025 | 2 | 0.572 | 0.99 | 1.03 |
| Fe11–O17 | 2.025 | 1 | 0.578 | 0.99 | 1.03 |
| Fe7–O16 | 2.035 | 1 | 0.555 | 1.00 | 1.04 |
| Fe1–O9 | 2.037 | 1 | 0.562 | 1.00 | 1.04 |
| Fe10–O2 | 2.037 | 2 | 0.561 | 1.00 | 1.04 |
| Fe2–O10 | 2.041 | 1 | 0.556 | 1.00 | 1.04 |
| Fe3–O5 | 2.041 | 1 | 0.556 | 1.00 | 1.04 |
| Fe4–O6 | 2.041 | 1 | 0.555 | 1.00 | 1.04 |
| Fe6–O6 | 2.041 | 1 | 0.555 | 1.00 | 1.04 |
| Fe7–O13 | 2.041 | 1 | 0.556 | 1.00 | 1.04 |
| Fe2–O10 | 2.042 | 1 | 0.555 | 1.00 | 1.04 |
| Fe3–O5 | 2.042 | 1 | 0.555 | 1.00 | 1.04 |
| Fe6–O6 | 2.042 | 1 | 0.554 | 1.00 | 1.04 |
| Fe7–O13 | 2.043 | 1 | 0.554 | 1.00 | 1.04 |
| Fe1–O1 | 2.044 | 1 | 0.551 | 1.00 | 1.04 |
| Fe1–O1 | 2.045 | 1 | 0.550 | 1.00 | 1.04 |
| Fe10–O19 | 2.045 | 1 | 0.544 | 1.00 | 1.04 |
| Fe10–O19 | 2.046 | 1 | 0.543 | 1.00 | 1.04 |
| Fe12–O19 | 2.047 | 1 | 0.536 | 1.00 | 1.04 |
| Fe7–O24 | 2.048 | 2 | 0.547 | 1.00 | 1.04 |
| Fe10–O18 | 2.048 | 1 | 0.546 | 1.00 | 1.04 |
| Fe4–O14 | 2.049 | 2 | 0.546 | 1.00 | 1.04 |
| Fe9–O17 | 2.049 | 2 | 0.544 | 1.00 | 1.04 |
| Fe12–O18 | 2.050 | 1 | 0.544 | 1.00 | 1.05 |
| Fe8–O22 | 2.051 | 2 | 0.538 | 1.00 | 1.05 |
| Fe11–O9 | 2.051 | 1 | 0.542 | 1.00 | 1.05 |
| Fe12–O18 | 2.051 | 1 | 0.543 | 1.00 | 1.05 |
| Fe11–O9 | 2.052 | 1 | 0.541 | 1.01 | 1.05 |
| Fe5–O21 | 2.053 | 1 | 0.542 | 1.01 | 1.05 |
| Fe5–O21 | 2.054 | 1 | 0.540 | 1.01 | 1.05 |
| Fe7–O21 | 2.054 | 1 | 0.540 | 1.01 | 1.05 |
| Fe3–O1 | 2.056 | 1 | 0.536 | 1.01 | 1.05 |
| Fe4–O7 | 2.058 | 2 | 0.529 | 1.01 | 1.05 |
| Fe1–O12 | 2.065 | 2 | 0.525 | 1.01 | 1.05 |
| Fe3–O4 | 2.065 | 2 | 0.525 | 1.01 | 1.05 |
| Fe2–O2 | 2.066 | 1 | 0.523 | 1.01 | 1.05 |
| Fe6–O10 | 2.067 | 1 | 0.523 | 1.01 | 1.05 |
| Fe5–O8 | 2.068 | 1 | 0.522 | 1.01 | 1.05 |
| Fe5–O5 | 2.069 | 1 | 0.520 | 1.01 | 1.06 |
| Fe5–O8 | 2.069 | 1 | 0.522 | 1.01 | 1.06 |
| Fe11–O12 | 2.075 | 1 | 0.513 | 1.02 | 1.06 |
| Fe11–O20 | 2.077 | 2 | 0.508 | 1.02 | 1.06 |
| Fe9–O13 | 2.078 | 1 | 0.510 | 1.02 | 1.06 |
| Fe8–O15 | 2.079 | 1 | 0.506 | 1.02 | 1.06 |
| Fe8–O15 | 2.080 | 1 | 0.504 | 1.02 | 1.06 |
| Fe3–O8 | 2.086 | 1 | 0.505 | 1.02 | 1.06 |
| Fe12–O23 | 2.089 | 2 | 0.496 | 1.02 | 1.07 |
| Fe9–O20 | 2.091 | 1 | 0.490 | 1.02 | 1.07 |
| Fe1–O4 | 2.100 | 1 | 0.486 | 1.03 | 1.07 |
| Fe6–O7 | 2.105 | 1 | 0.474 | 1.03 | 1.07 |
| Fe4–O15 | 2.156 | 1 | 0.426 | 1.06 | 1.10 |
| Fe8–O23 | 2.188 | 1 | 0.381 | 1.07 | 1.12 |
| Cu1–Cu7 | 2.376 | 2 | 0.352 | 1.19 | 1.19 |
| Cu10–Cu9 | 2.397 | 2 | 0.340 | 1.20 | 1.20 |
| Cu4–Cu5 | 2.412 | 2 | 0.335 | 1.21 | 1.21 |
| Cu11–Cu9 | 2.419 | 2 | 0.325 | 1.21 | 1.21 |
| Cu11–Cu12 | 2.425 | 1 | 0.329 | 1.21 | 1.21 |
| Cu11–Cu12 | 2.426 | 1 | 0.329 | 1.21 | 1.21 |
| Cu2–Cu6 | 2.433 | 2 | 0.326 | 1.22 | 1.22 |
| Cu2–Cu3 | 2.436 | 1 | 0.320 | 1.22 | 1.22 |
| Cu2–Cu3 | 2.437 | 1 | 0.320 | 1.22 | 1.22 |
| Cu2–Cu4 | 2.448 | 2 | 0.307 | 1.22 | 1.22 |
| Cu4–Cu6 | 2.451 | 1 | 0.330 | 1.23 | 1.23 |
| Cu4–Cu7 | 2.454 | 1 | 0.309 | 1.23 | 1.23 |
| Cu3–Cu5 | 2.455 | 2 | 0.299 | 1.23 | 1.23 |
| Cu4–Cu7 | 2.455 | 1 | 0.309 | 1.23 | 1.23 |
| Cu6–Cu8 | 2.461 | 2 | 0.297 | 1.23 | 1.23 |
| Cu7–Cu9 | 2.466 | 1 | 0.306 | 1.23 | 1.23 |
| Cu10–Cu12 | 2.466 | 2 | 0.289 | 1.23 | 1.23 |
| Cu7–Cu9 | 2.467 | 1 | 0.306 | 1.23 | 1.23 |
| Cu1–Cu10 | 2.474 | 1 | 0.291 | 1.24 | 1.24 |
| Cu1–Cu10 | 2.475 | 1 | 0.291 | 1.24 | 1.24 |
| Cu4–Cu8 | 2.475 | 2 | 0.307 | 1.24 | 1.24 |
| Cu1–Cu5 | 2.487 | 1 | 0.286 | 1.24 | 1.24 |
| Cu1–Cu5 | 2.488 | 1 | 0.286 | 1.24 | 1.24 |
| Cu7–Cu8 | 2.508 | 1 | 0.295 | 1.25 | 1.25 |
| Cu10–Cu11 | 2.627 | 1 | 0.256 | 1.31 | 1.31 |
| Cu5–Cu7 | 2.645 | 1 | 0.257 | 1.32 | 1.32 |
| Cu1–Cu9 | 2.662 | 1 | 0.251 | 1.33 | 1.33 |
| Cu3–Cu4 | 2.688 | 1 | 0.251 | 1.37 | 1.32 |
| Cu10–Cu7 | 2.736 | 1 | 0.239 | 1.37 | 1.37 |
| Cu2–Cu5 | 2.743 | 1 | 0.225 | 1.37 | 1.37 |
| Cu12–Cu9 | 2.762 | 1 | 0.233 | 1.41 | 1.35 |
| Cu1–Cu4 | 2.765 | 1 | 0.230 | 1.38 | 1.38 |
| Na12–O12 | 2.240 | 1 | 0.184 | 1.01 | 1.23 |
| Na2–O4 | 2.241 | 1 | 0.184 | 1.01 | 1.23 |
| Na12–O12 | 2.241 | 1 | 0.184 | 1.01 | 1.23 |
| Na2–O4 | 2.242 | 1 | 0.184 | 1.01 | 1.23 |
| Na7–O24 | 2.244 | 1 | 0.181 | 1.01 | 1.23 |
| Na7–O24 | 2.245 | 1 | 0.181 | 1.01 | 1.23 |
| Na2–O12 | 2.247 | 1 | 0.182 | 1.01 | 1.24 |
| Na5–O8 | 2.255 | 1 | 0.177 | 1.01 | 1.24 |
| Na5–O8 | 2.256 | 1 | 0.177 | 1.02 | 1.24 |
| Na3–O7 | 2.270 | 1 | 0.170 | 1.02 | 1.25 |
| Na12–O20 | 2.272 | 1 | 0.169 | 1.02 | 1.25 |
| Na1–O2 | 2.286 | 1 | 0.164 | 1.03 | 1.26 |
| Na10–O10 | 2.295 | 1 | 0.160 | 1.03 | 1.26 |
| Na10–O10 | 2.296 | 1 | 0.159 | 1.03 | 1.26 |
| Na10–O13 | 2.297 | 1 | 0.159 | 1.03 | 1.26 |
| Na10–O13 | 2.300 | 1 | 0.158 | 1.03 | 1.26 |
| Na4–O18 | 2.303 | 1 | 0.157 | 1.04 | 1.27 |
| Na9–O15 | 2.306 | 1 | 0.158 | 1.04 | 1.27 |
| Na1–O1 | 2.308 | 1 | 0.155 | 1.04 | 1.27 |
| Na9–O23 | 2.312 | 1 | 0.154 | 1.04 | 1.27 |
| Na11–O9 | 2.312 | 1 | 0.152 | 1.04 | 1.27 |
| Na9–O23 | 2.314 | 1 | 0.153 | 1.04 | 1.27 |
| Na3–O15 | 2.318 | 1 | 0.153 | 1.04 | 1.27 |
| Na8–O6 | 2.320 | 1 | 0.150 | 1.04 | 1.28 |
| Na8–O6 | 2.321 | 1 | 0.150 | 1.04 | 1.28 |
| Na11–O17 | 2.322 | 1 | 0.149 | 1.04 | 1.28 |
| Na3–O15 | 2.323 | 1 | 0.151 | 1.05 | 1.28 |
| Na11–O17 | 2.323 | 1 | 0.149 | 1.05 | 1.28 |
| Na11–O2 | 2.324 | 1 | 0.149 | 1.05 | 1.28 |
| Na11–O2 | 2.325 | 1 | 0.148 | 1.05 | 1.28 |
| Na8–O21 | 2.330 | 1 | 0.147 | 1.05 | 1.28 |
| Na11–O10 | 2.332 | 1 | 0.147 | 1.05 | 1.28 |
| Na8–O21 | 2.333 | 1 | 0.146 | 1.05 | 1.28 |
| Na5–O4 | 2.339 | 1 | 0.146 | 1.05 | 1.29 |
| Na4–O5 | 2.344 | 1 | 0.143 | 1.05 | 1.29 |
| Na1–O9 | 2.353 | 1 | 0.139 | 1.06 | 1.29 |
| Na1–O9 | 2.354 | 1 | 0.139 | 1.06 | 1.29 |
| Na6–O21 | 2.355 | 1 | 0.139 | 1.06 | 1.30 |
| Na4–O1 | 2.361 | 1 | 0.136 | 1.06 | 1.30 |
| Na4–O1 | 2.362 | 1 | 0.136 | 1.06 | 1.30 |
| Na1–O18 | 2.364 | 1 | 0.136 | 1.06 | 1.30 |
| Na6–O5 | 2.364 | 1 | 0.135 | 1.06 | 1.30 |
| Na1–O18 | 2.365 | 1 | 0.135 | 1.06 | 1.30 |
| Na6–O5 | 2.366 | 1 | 0.135 | 1.06 | 1.30 |
| Na6–O14 | 2.372 | 2 | 0.133 | 1.07 | 1.30 |
| Na10–O17 | 2.376 | 1 | 0.130 | 1.07 | 1.31 |
| Na8–O13 | 2.382 | 1 | 0.131 | 1.07 | 1.31 |
| Na6–O22 | 2.386 | 1 | 0.128 | 1.07 | 1.31 |
| Na4–O22 | 2.395 | 1 | 0.126 | 1.08 | 1.32 |
| Na4–O22 | 2.396 | 1 | 0.126 | 1.08 | 1.32 |
| Na8–O14 | 2.415 | 1 | 0.120 | 1.09 | 1.33 |
| Na10–O6 | 2.415 | 1 | 0.120 | 1.09 | 1.33 |
| Na12–Cu8 | 2.676 | 1 | 0.099 | 1.15 | 1.53 |
| Na3–Cu3 | 2.682 | 1 | 0.095 | 1.15 | 1.53 |
| Na12–Cu7 | 2.719 | 1 | 0.099 | 1.17 | 1.55 |
| Na9–Cu12 | 2.771 | 1 | 0.087 | 1.16 | 1.61 |
| Na9–Cu12 | 2.774 | 1 | 0.087 | 1.17 | 1.61 |
| Na7–Cu6 | 2.851 | 1 | 0.066 | 1.20 | 1.65 |
| Na2–Cu11 | 2.924 | 1 | 0.081 | 1.20 | 1.73 |
| Na2–Cu11 | 2.925 | 1 | 0.081 | 1.20 | 1.73 |
| Na12–Cu9 | 2.998 | 1 | 0.077 | 1.20 | 1.80 |
| Na12–Cu9 | 3.000 | 1 | 0.077 | 1.20 | 1.80 |
| Na9–Cu11 | 3.048 | 1 | 0.071 | 1.22 | 1.83 |
| Na2–Cu9 | 3.053 | 1 | 0.078 | 1.22 | 1.83 |
| Na7–Fe7 | 2.970 | 1 | 0.080 | 1.22 | 1.75 |
| Na12–Na2 | 2.972 | 2 | 0.042 | 1.49 | 1.49 |
| Na6–Na8 | 2.979 | 1 | 0.034 | 1.49 | 1.49 |
| Na6–Na8 | 2.981 | 1 | 0.034 | 1.49 | 1.49 |
| Na4–Na6 | 2.994 | 1 | 0.034 | 1.50 | 1.50 |
| Na4–Na6 | 2.995 | 1 | 0.034 | 1.50 | 1.50 |
| Na1–Na1 | 3.004 | 1 | 0.035 | 1.50 | 1.50 |
| Na2–Na2 | 3.004 | 1 | 0.044 | 1.50 | 1.50 |
| Na3–Na3 | 3.004 | 1 | 0.032 | 1.50 | 1.50 |
| Na4–Na4 | 3.004 | 1 | 0.033 | 1.50 | 1.50 |
| Na5–Na5 | 3.004 | 1 | 0.039 | 1.50 | 1.50 |
| Na6–Na6 | 3.004 | 1 | 0.034 | 1.50 | 1.50 |
| Na7–Na7 | 3.004 | 1 | 0.038 | 1.50 | 1.50 |
| Na8–Na8 | 3.004 | 1 | 0.038 | 1.50 | 1.50 |
| Na9–Na9 | 3.004 | 1 | 0.034 | 1.50 | 1.50 |
| Na10–Na10 | 3.004 | 1 | 0.042 | 1.50 | 1.50 |
| Na11–Na11 | 3.004 | 1 | 0.038 | 1.50 | 1.50 |
| Na12–Na12 | 3.004 | 1 | 0.041 | 1.50 | 1.50 |
| Na10–Na11 | 3.015 | 1 | 0.038 | 1.51 | 1.51 |
| Na10–Na8 | 3.016 | 1 | 0.035 | 1.51 | 1.51 |
| Na10–Na8 | 3.017 | 1 | 0.035 | 1.51 | 1.51 |
| Na10–Na11 | 3.018 | 1 | 0.038 | 1.51 | 1.51 |
| Na1–Na4 | 3.047 | 2 | 0.038 | 1.52 | 1.52 |
| Na2–Na5 | 3.047 | 1 | 0.038 | 1.55 | 1.49 |
| Na2–Na5 | 3.049 | 1 | 0.038 | 1.55 | 1.49 |
| Na1–Na11 | 3.050 | 1 | 0.040 | 1.52 | 1.52 |
| Na1–Na11 | 3.051 | 1 | 0.040 | 1.53 | 1.53 |
| Na3–Na9 | 3.212 | 1 | 0.038 | 1.61 | 1.61 |
| Na3–Na9 | 3.214 | 1 | 0.038 | 1.57 | 1.64 |
| Na5–Na7 | 3.404 | 1 | 0.024 | 1.87 | 1.53 |
| Na5–Na7 | 3.406 | 1 | 0.024 | 1.87 | 1.53 |

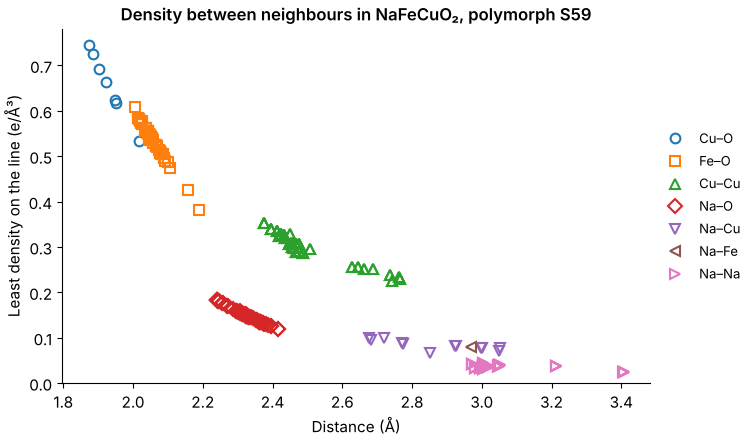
The least electron density on the straight line between each pair of neighbours, against their distance.

This is the density in e/Å³ along the densest contact of each pair of elements, against the share of the way from the first atom to the second.

| Share | Cu–O, 1.87 Å | Fe–O, 2.01 Å | Cu–Cu, 2.38 Å | Na–O, 2.24 Å | Na–Cu, 2.72 Å | Na–Fe, 2.97 Å | Na–Na, 3.00 Å |
| --- | --- | --- | --- | --- | --- | --- | --- |
| 0.15 | 41.8 | 26.1 | 25.9 | 12.4 | 7.24 | 5.38 | 5.18 |
| 0.20 | 22.5 | 15.7 | 9.92 | 5.28 | 2.49 | 1.66 | 1.59 |
| 0.25 | 10.3 | 7.8 | 3.71 | 2.19 | 0.868 | 0.531 | 0.504 |
| 0.30 | 4.6 | 3.65 | 1.56 | 0.92 | 0.328 | 0.196 | 0.179 |
| 0.35 | 2.17 | 1.76 | 0.793 | 0.418 | 0.153 | 0.1 | 0.0809 |
| 0.40 | 1.19 | 0.968 | 0.499 | 0.23 | 0.103 | 0.0801 | 0.0528 |
| 0.45 | 0.822 | 0.668 | 0.382 | 0.184 | 0.102 | 0.0846 | 0.0457 |
| 0.50 | 0.746 | 0.611 | 0.352 | 0.216 | 0.126 | 0.0983 | 0.0442 |
| 0.55 | 0.852 | 0.701 | 0.382 | 0.313 | 0.169 | 0.12 | 0.0457 |
| 0.60 | 1.13 | 0.932 | 0.498 | 0.491 | 0.247 | 0.157 | 0.0529 |
| 0.65 | 1.61 | 1.35 | 0.792 | 0.807 | 0.416 | 0.237 | 0.081 |
| 0.70 | 2.37 | 2.02 | 1.55 | 1.36 | 0.815 | 0.464 | 0.179 |
| 0.75 | 3.49 | 3.05 | 3.7 | 2.28 | 1.94 | 1.2 | 0.504 |
| 0.80 | 5 | 4.54 | 9.89 | 3.75 | 5.59 | 3.67 | 1.59 |
| 0.85 | 6.91 | 6.44 | 25.8 | 5.78 | 17.3 | 11.2 | 5.18 |

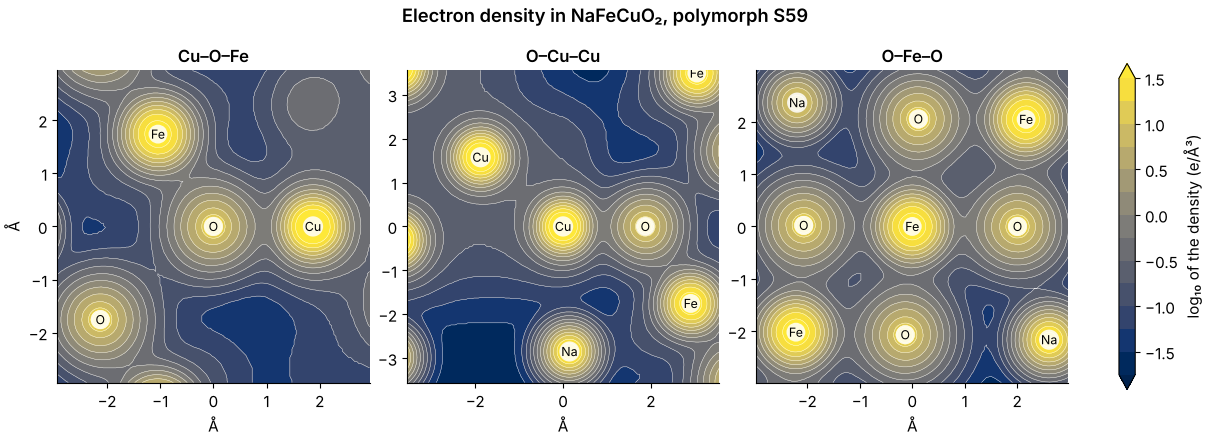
The density of all electrons in planes through Cu–O–Fe, O–Cu–Cu and O–Fe–O, with contours a quarter of a decade apart. Atoms within 0.35 Å of a plane are labelled.

The electron localisation function, ELF, is near 1 where electrons pair, 0.5 in a uniform gas, and near 0 between closed shells. It was found from the smooth valence orbitals, as the mean of the two spins', on a grid of 18×90×96 points, so it is only qualitative near a nucleus, and means nothing inside the cores. These are its values along the same lines.

| Share | Cu–O | Fe–O | Cu–Cu | Na–O | Na–Cu | Na–Fe | Na–Na |
| --- | --- | --- | --- | --- | --- | --- | --- |
| 0.25 | 0.04 | 0.66 | 0.17 | 0.31 | 0.33 | 0.25 | 0.29 |
| 0.30 | 0.09 | 0.53 | 0.22 | 0.30 | 0.17 | 0.06 | 0.09 |
| 0.35 | 0.13 | 0.34 | 0.22 | 0.15 | 0.04 | 0.01 | 0.02 |
| 0.40 | 0.14 | 0.19 | 0.20 | 0.05 | 0.03 | 0.02 | 0.02 |
| 0.45 | 0.13 | 0.16 | 0.22 | 0.03 | 0.08 | 0.04 | 0.03 |
| 0.50 | 0.24 | 0.27 | 0.24 | 0.15 | 0.15 | 0.06 | 0.04 |
| 0.55 | 0.46 | 0.46 | 0.22 | 0.44 | 0.20 | 0.07 | 0.03 |
| 0.60 | 0.68 | 0.67 | 0.20 | 0.69 | 0.19 | 0.07 | 0.02 |
| 0.65 | 0.81 | 0.80 | 0.22 | 0.79 | 0.19 | 0.08 | 0.02 |
| 0.70 | 0.85 | 0.83 | 0.22 | 0.84 | 0.22 | 0.12 | 0.09 |
| 0.75 | 0.81 | 0.82 | 0.17 | 0.84 | 0.21 | 0.27 | 0.29 |

| Pair | Mean ELF where the density is least |
| --- | --- |
| Cu–O | 0.18 |
| Fe–O | 0.22 |
| Cu–Cu | 0.24 |
| Na–O | 0.03 |
| Na–Cu | 0.04 |
| Na–Fe | 0.03 |
| Na–Na | 0.03 |

Its maxima above 0.6 that lie over 0.45 Å from every nucleus mark bonding pairs, lone pairs, or the closed outer shell of an anion or a cation. One this close to a heavy atom can lie inside its core. In a void with almost no density the function is unreliable. This is the highest beside each site.

| Nearest site | ELF | Fractional position | Distance (Å) | Next nearest | Its distance (Å) |
| --- | --- | --- | --- | --- | --- |
| O17 | 0.86 | 0.500 0.011 0.375 | 0.58 | Na11 | 1.97 |
| O1 | 0.86 | 0.500 0.022 0.708 | 0.62 | Na1 | 1.92 |
| O21 | 0.86 | 0.500 0.022 0.042 | 0.62 | Na8 | 1.95 |
| O14 | 0.86 | 0.056 0.156 0.000 | 0.65 | Na8 | 1.95 |
| O18 | 0.86 | 0.056 0.144 0.667 | 0.65 | Na4 | 1.90 |
| O5 | 0.86 | 0.000 0.022 0.875 | 0.61 | Na4 | 1.94 |
| O24 | 0.86 | 0.889 0.789 0.083 | 0.67 | Na7 | 1.81 |
| O13 | 0.86 | 0.000 0.022 0.208 | 0.67 | Na10 | 1.91 |
| O6 | 0.86 | 0.556 0.144 0.156 | 0.67 | Na8 | 1.89 |
| O10 | 0.86 | 0.056 0.144 0.312 | 0.57 | Na10 | 1.87 |
| O22 | 0.86 | 0.556 0.156 0.833 | 0.65 | Na6 | 1.96 |
| O9 | 0.86 | 0.056 0.011 0.531 | 0.58 | Na11 | 1.88 |
| O12 | 0.86 | 0.389 0.789 0.594 | 0.66 | Na2 | 1.81 |
| O2 | 0.86 | 0.556 0.133 0.490 | 0.69 | Na11 | 1.89 |
| O8 | 0.86 | 0.389 0.789 0.917 | 0.61 | Na5 | 1.89 |
| O4 | 0.86 | 0.889 0.789 0.750 | 0.66 | Na2 | 1.86 |
| O15 | 0.85 | 0.667 0.389 0.969 | 0.62 | Na3 | 1.84 |
| O23 | 0.85 | 0.167 0.367 0.812 | 0.62 | Na9 | 1.92 |
| O3 | 0.85 | 0.000 0.311 0.427 | 0.58 | Fe2 | 1.47 |
| O7 | 0.85 | 0.000 0.333 0.104 | 0.58 | Fe4 | 1.53 |
| O16 | 0.85 | 0.278 0.844 0.271 | 0.56 | Fe9 | 1.48 |
| O11 | 0.85 | 0.500 0.322 0.260 | 0.62 | Fe6 | 1.49 |
| O19 | 0.85 | 0.611 0.322 0.646 | 0.56 | Fe12 | 1.55 |
| O20 | 0.85 | 0.778 0.822 0.448 | 0.60 | Fe11 | 1.68 |
| Na5 | 0.83 | 0.722 0.589 0.958 | 2.67 | Na9 | 2.72 |
| Na9 | 0.82 | 0.722 0.567 0.958 | 2.48 | Na3 | 2.49 |
| Na7 | 0.81 | 0.389 0.600 0.938 | 2.57 | Na5 | 2.64 |
| Na3 | 0.81 | 0.389 0.578 0.938 | 2.45 | Na9 | 2.67 |

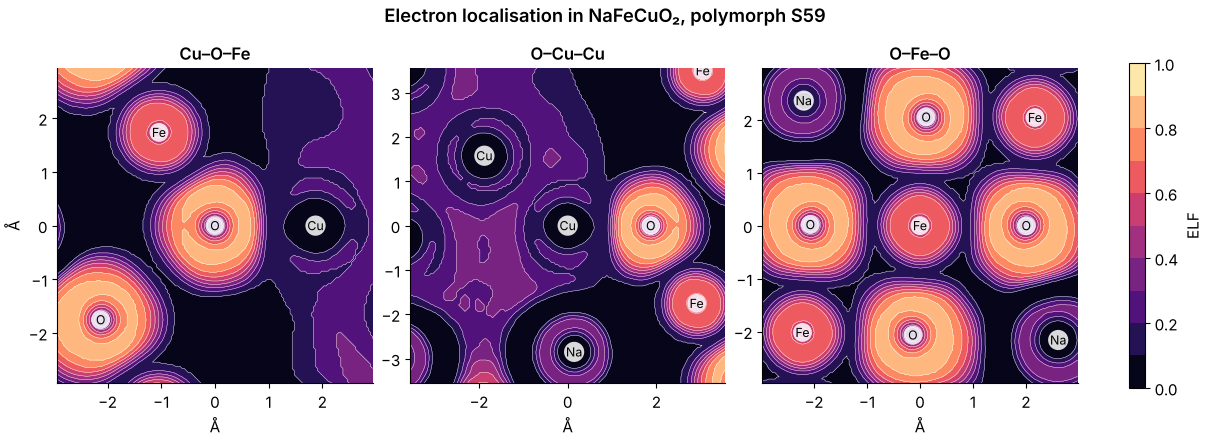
The electron localisation function of the valence electrons in planes through Cu–O–Fe, O–Cu–Cu and O–Fe–O. Atoms within 0.35 Å of a plane are labelled, and values inside their cores mean nothing. Any specks or ragged edges where the density is low are numerical noise.

VASP averages an electron's electrostatic energy in the smooth density over a small sphere round each nucleus. Between atoms of one element, a lower energy tends to bind the core electrons more tightly. It isn't a core level, which also feels exchange and correlation, and the true shape of the atom's own shells inside its sphere. So calculated core levels can split by more or less. These are VASP's values in eV, with the atoms in order of atomic number.

```
 average (electrostatic) potential at core
       1-119.2900       2-119.1238       3-119.5210       4-119.2729       5-119.2399
       6-119.1722       7-119.6143       8-119.1943       9-119.2318      10-119.0501
      11-119.5378      12-119.2428      13-119.0199      14-119.2247      15-119.2412
      16-119.5772      17-119.1564      18-119.2127      19-119.6880      20-119.5533
      21-119.0942      22-119.2393      23-119.5839      24-119.0059      25 -48.4633
      26 -48.9394      27 -49.4749      28 -48.6183      29 -49.5503      30 -48.6503
      31 -49.3496      32 -48.4550      33 -49.3826      34 -48.2606      35 -48.2841
      36 -48.7866      37 -94.0119      38 -93.7516      39 -94.0312      40 -93.9360
      41 -93.9338      42 -93.8229      43 -93.8235      44 -93.7063      45 -93.8979
      46 -93.8735      47 -93.9849      48 -94.0354      49 -59.6293      50 -59.3594
      51 -59.3616      52 -59.7055      53 -59.4672      54 -59.4164      55 -59.5819
      56 -59.3159      57 -59.5712      58 -59.5188      59 -59.3484      60 -59.3362
```

| Site | Energy at the core (eV) | Below the element's mean (eV) | Madelung potential of the Bader charges (V) | Of the nominal charges (V) |
| --- | --- | --- | --- | --- |
| Na1 | -48.463 | -0.39 | -11.85 | -44.77 |
| Na2 | -48.939 | +0.09 | -5.53 | +7.51 |
| Na3 | -49.475 | +0.62 | -4.23 | +1.44 |
| Na4 | -48.618 | -0.23 | -10.88 | -47.53 |
| Na5 | -49.550 | +0.70 | -2.64 | -3.17 |
| Na6 | -48.650 | -0.20 | -10.42 | -49.54 |
| Na7 | -49.350 | +0.50 | -3.23 | -0.32 |
| Na8 | -48.455 | -0.40 | -11.03 | -48.84 |
| Na9 | -49.383 | +0.53 | -5.57 | +3.00 |
| Na10 | -48.261 | -0.59 | -12.19 | -46.11 |
| Na11 | -48.284 | -0.57 | -12.52 | -44.08 |
| Na12 | -48.787 | -0.06 | -7.06 | +17.20 |
| Fe1 | -94.012 | +0.11 | -20.27 | -44.77 |
| Fe2 | -93.752 | -0.15 | -24.83 | -40.67 |
| Fe3 | -94.031 | +0.13 | -19.49 | -50.07 |
| Fe4 | -93.936 | +0.04 | -21.23 | -46.66 |
| Fe5 | -93.934 | +0.03 | -19.71 | -52.52 |
| Fe6 | -93.823 | -0.08 | -23.50 | -43.11 |
| Fe7 | -93.823 | -0.08 | -21.30 | -49.74 |
| Fe8 | -93.706 | -0.19 | -20.66 | -47.41 |
| Fe9 | -93.898 | 0.00 | -22.61 | -42.95 |
| Fe10 | -93.874 | -0.03 | -25.09 | -41.35 |
| Fe11 | -93.985 | +0.08 | -21.56 | -40.96 |
| Fe12 | -94.035 | +0.13 | -23.57 | -44.29 |
| Cu1 | -59.629 | +0.16 | -7.02 | +33.97 |
| Cu2 | -59.359 | -0.11 | +3.40 | +41.01 |
| Cu3 | -59.362 | -0.11 | -3.73 | +20.88 |
| Cu4 | -59.706 | +0.24 | -0.36 | +54.24 |
| Cu5 | -59.467 | 0.00 | -5.85 | +31.80 |
| Cu6 | -59.416 | -0.05 | -3.12 | +21.90 |
| Cu7 | -59.582 | +0.11 | +0.08 | +55.95 |
| Cu8 | -59.316 | -0.15 | -3.90 | +29.59 |
| Cu9 | -59.571 | +0.10 | -0.18 | +50.60 |
| Cu10 | -59.519 | +0.05 | -8.52 | +29.57 |
| Cu11 | -59.348 | -0.12 | +4.63 | +38.04 |
| Cu12 | -59.336 | -0.13 | -6.91 | +17.61 |
| O1 | -119.290 | -0.01 | +16.49 | -8.15 |
| O2 | -119.124 | -0.17 | +13.51 | -3.96 |
| O3 | -119.521 | +0.23 | +10.45 | +24.47 |
| O4 | -119.273 | -0.02 | +19.06 | +12.72 |
| O5 | -119.240 | -0.06 | +17.05 | -11.89 |
| O6 | -119.172 | -0.12 | +14.83 | -7.49 |
| O7 | -119.614 | +0.32 | +14.32 | +17.13 |
| O8 | -119.194 | -0.10 | +19.57 | +6.93 |
| O9 | -119.232 | -0.06 | +15.46 | -4.69 |
| O10 | -119.050 | -0.25 | +13.78 | -4.79 |
| O11 | -119.538 | +0.24 | +11.51 | +22.45 |
| O12 | -119.243 | -0.05 | +17.91 | +20.01 |
| O13 | -119.020 | -0.28 | +15.33 | -9.11 |
| O14 | -119.225 | -0.07 | +15.75 | -9.62 |
| O15 | -119.241 | -0.05 | +17.95 | +12.44 |
| O16 | -119.577 | +0.28 | +13.54 | +17.30 |
| O17 | -119.156 | -0.14 | +14.84 | -4.81 |
| O18 | -119.213 | -0.08 | +14.03 | -5.91 |
| O19 | -119.688 | +0.39 | +10.26 | +22.13 |
| O20 | -119.553 | +0.26 | +14.23 | +24.00 |
| O21 | -119.094 | -0.20 | +16.66 | -12.46 |
| O22 | -119.239 | -0.06 | +15.39 | -8.60 |
| O23 | -119.584 | +0.29 | +14.09 | +17.10 |
| O24 | -119.006 | -0.29 | +17.96 | +8.50 |

The Madelung potentials are Ewald sums over point charges at the other nuclei. A higher one binds electrons more tightly, but it leaves out the atom's own charge and the shapes of its neighbours, so it need not follow small shifts. Their energy, E = ½ Σ qV, is -8.99 eV per atom with the Bader charges and -9.55 with the nominal ones.

Maxima of the density away from the nuclei hold 0.003 electrons per atom, which are counted for no atom.

## Optical properties of NaFeCuO2 in polymorph S59

It is one ordered structure, in space group Cm.

#### Set-up

The cell has 60 atoms, and these vectors in Å, which fix the axes x, y and z and all fractional coordinates: a₁ = (3.0043, -0.0010, -0.0001); a₂ = (-1.4996, 14.9303, 0.0149); a₃ = (-0.0006, -1.0086, 15.6633). The ground state is that of r²SCAN+rVV10 in VASP, at 600 eV on an 11×3×2 mesh, with 552 valence electrons. A Hubbard U − J of 2.7 eV on the d shell of Fe is added, as calculated in VASP for this composition, chosen within the range tried to match HSE06's moment, and the structure is kept as it was relaxed, without a U and with the relaxation's own spins. That relaxation ended with no gap. The spins are parallel, as in the relaxation, which need not be the lowest order.

```
       N       E                     dE             d eps       ncg     rms          rms(c)
DAV:   1     0.167510124249E+05    0.16751E+05   -0.22182E+05 55040   0.358E+03
DAV:   2     0.458626088678E+04   -0.12165E+05   -0.11201E+05 56848   0.126E+03
DAV:   3     0.544921887168E+03   -0.40413E+04   -0.37849E+04 82096   0.882E+02
DAV:   4    -0.445534636927E+03   -0.99046E+03   -0.88288E+03 92952   0.546E+02
DAV:   5    -0.724202644626E+03   -0.27867E+03   -0.25223E+03 93788   0.382E+02
DAV:   6    -0.797879477576E+03   -0.73677E+02   -0.70577E+02 96816   0.190E+02    0.838E+01
DAV:   7    -0.558775690546E+03    0.23910E+03   -0.44096E+02 93376   0.239E+02    0.468E+01
DAV:   8    -0.551720194909E+03    0.70555E+01   -0.14940E+02 96464   0.141E+02    0.387E+01
DAV:   9    -0.548293368896E+03    0.34268E+01   -0.60550E+01 96024   0.764E+01    0.300E+01
DAV:  10    -0.548759671255E+03   -0.46630E+00   -0.20910E+01 95976   0.414E+01    0.285E+01
DAV:  11    -0.549674422004E+03   -0.91475E+00   -0.53881E+00 91496   0.316E+01    0.239E+01
DAV:  12    -0.549734682717E+03   -0.60261E-01   -0.40633E+00 90512   0.346E+01    0.142E+01
DAV:  13    -0.549864769511E+03   -0.13009E+00   -0.28291E+00 85808   0.249E+01    0.963E+00
DAV:  14    -0.550181283882E+03   -0.31651E+00   -0.10683E+00 93848   0.992E+00    0.590E+00
DAV:  15    -0.550271333744E+03   -0.90050E-01   -0.46520E-01 90384   0.124E+01    0.308E+00
DAV:  16    -0.550258010347E+03    0.13323E-01   -0.24766E-01 94048   0.585E+00    0.241E+00
DAV:  17    -0.550259619678E+03   -0.16093E-02   -0.48828E-02 90000   0.268E+00    0.179E+00
DAV:  18    -0.550247227927E+03    0.12392E-01   -0.26818E-02 86336   0.286E+00    0.818E-01
DAV:  19    -0.550245340282E+03    0.18876E-02   -0.26668E-02 93064   0.202E+00    0.384E-01
DAV:  20    -0.550246559191E+03   -0.12189E-02   -0.87617E-03 90660   0.951E-01    0.302E-01
DAV:  21    -0.550247187358E+03   -0.62817E-03   -0.23327E-03 89880   0.416E-01    0.247E-01
DAV:  22    -0.550248217370E+03   -0.10300E-02   -0.17508E-03 89652   0.565E-01    0.207E-01
DAV:  23    -0.550249414707E+03   -0.11973E-02   -0.20999E-03 91800   0.677E-01    0.182E-01
DAV:  24    -0.550250767567E+03   -0.13529E-02   -0.24782E-03 82864   0.882E-01    0.165E-01
DAV:  25    -0.550251422750E+03   -0.65518E-03   -0.19771E-03 90656   0.638E-01    0.136E-01
DAV:  26    -0.550251379214E+03    0.43536E-04   -0.69576E-04 83912   0.293E-01    0.113E-01
DAV:  27    -0.550251734348E+03   -0.35513E-03   -0.25362E-04 61736   0.298E-01    0.864E-02
DAV:  28    -0.550251972521E+03   -0.23817E-03   -0.13698E-03 84208   0.776E-01    0.641E-02
DAV:  29    -0.550252084010E+03   -0.11149E-03   -0.89797E-04 88512   0.182E-01    0.513E-02
DAV:  30    -0.550252045650E+03    0.38361E-04   -0.50237E-05 44496   0.179E-01    0.396E-02
DAV:  31    -0.550252049117E+03   -0.34675E-05   -0.42049E-05 45088   0.665E-02
   1 F= -.55025205E+03 E0= -.55022770E+03  d E =-.487052E-01  mag=    59.0351
```

Its density was then held while many empty bands were found on other meshes. ε₂ is the sum of the squared dipoles of all the vertical transitions at each energy, broadened by Gaussians of 0.2 eV, and ε₁ follows from it by the Kramers–Kronig relation. This treats electrons and holes as independent, so it has no excitons, no local fields and no transitions that need a phonon. These are the optical run's main settings.

```
ENCUT = 600
NBANDS = 509
ISMEAR = 0
SIGMA = 0.2
ISPIN = 2
LDAU = True
LDAUL = -1 -1 2 -1
LDAUU = 0.0 0.0 2.7 0.0
METAGGA = R2SCAN
LUSE_VDW = True
BPARAM = 11.95
CPARAM = 0.0093
ICHARG = 11
LOPTICS = True
OMEGAMAX = 120
NEDOS = 12001
CSHIFT = 0.01
```

#### Convergence

Bands cross the Fermi level, so there is no gap, and the free electrons screen light with a plasma energy ωp, which their velocities at the Fermi level set. A run is complete up to its top band's lowest level, measured from the Fermi level, and VASP rounds the number of bands up to suit its processors.

On the 2×2×2 mesh VASP gives this tensor of ωp², in eV²:

```
 plasma frequency squared (from intraband transitions)
       0.000       0.000      -0.000
       0.000       0.000       0.000
      -0.000       0.000       0.000
```

On the 3×2×2 mesh VASP gives this tensor of ωp², in eV²:

```
 plasma frequency squared (from intraband transitions)
       7.344      -0.009      -0.001
      -0.009       0.013       0.008
      -0.001       0.008       0.024
```

On the 4×2×2 mesh VASP gives this tensor of ωp², in eV²:

```
 plasma frequency squared (from intraband transitions)
       5.927      -0.002       0.002
      -0.002       0.000      -0.000
       0.002      -0.000       0.000
```

| Mesh | Distinct points | Bands | Complete to (eV) | ωp² along x (eV²) | Along y | Along z |
| --- | --- | --- | --- | --- | --- | --- |
| 2×2×2 | 8 | 512 | 22.81 | 0.00 | 0.00 | 0.00 |
| 3×2×2 | 8 | 512 | 22.6 | 7.34 | 0.01 | 0.02 |
| 4×2×2 | 12 | 512 | 22.65 | 5.93 | 0.00 | 0.00 |

A metal's sums are rough, so the meshes are averaged. Symmetry cancels the velocity at every point of the 2×2×2 mesh, so its ωp² is left out of the mean, and it takes the others'. The free electrons add −ωp² / (ω (ω + iγ)) to the tensor, with an assumed damping γ of 0.1 eV. VASP's mean ωp² is 2.218 eV², whose root is 1.49 eV.

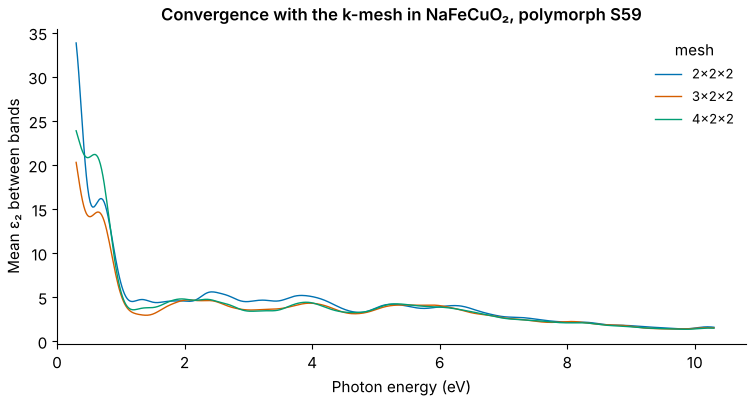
The mean ε₂ of transitions between bands on each k-mesh, as calculated, with no shift and no further smoothing.

#### The spectrum

 These are rows of VASP's imaginary part, every 0.1 eV and then every 0.5, on the 4×2×2 mesh, which has only the transitions between bands.

```
  frequency dependent IMAGINARY DIELECTRIC FUNCTION (independent particle, no local field effects) density-density
     E(ev)      X         Y         Z
    0.100000   20.625592    3.082994   25.859941
    0.200000   29.275572    4.212774   39.015281
    0.300000   27.219534    3.710536   40.696935
    0.400000   22.473136    2.881567   39.193105
    0.500000   22.206248    2.343949   37.971112
    0.600000   27.662024    2.110811   33.773186
    0.700000   31.072515    2.083308   25.278988
    0.800000   25.689000    2.138467   16.534290
    0.900000   15.567612    2.178814   10.509897
    1.000000    7.770940    2.274532    6.988021
    1.100000    3.923402    2.592567    5.328046
    1.200000    2.475234    3.148503    5.064810
    1.300000    2.074369    3.727813    5.289608
    1.400000    2.095734    4.140748    5.135396
    1.500000    2.332170    4.482796    4.629432
    1.600000    2.688703    4.965622    4.306165
    1.700000    3.036426    5.635094    4.249545
    1.800000    3.276393    6.370695    4.160680
    1.900000    3.443937    6.943441    3.929311
    2.000000    3.600882    7.121107    3.613709
    2.100000    3.764859    6.980243    3.287370
    2.200000    4.072373    6.833973    3.050168
    2.300000    4.544269    6.720444    2.939151
    2.400000    4.810325    6.401282    2.940057
    2.500000    4.651193    5.874020    3.073754
    2.600000    4.263547    5.436911    3.300865
    2.700000    3.813277    5.141073    3.442484
    2.800000    3.390777    4.736842    3.395841
    2.900000    3.159323    4.231645    3.264661
    3.000000    3.238260    3.835538    3.156587
    3.100000    3.555499    3.590297    3.077059
    3.200000    3.838468    3.490877    3.008323
    3.300000    3.856920    3.541429    2.957028
    3.400000    3.732487    3.694322    2.945799
    3.500000    3.794206    3.942877    3.003214
    3.600000    4.126792    4.231105    3.181373
    3.700000    4.497162    4.405180    3.506361
    3.800000    4.682972    4.452406    3.884762
    3.900000    4.647257    4.458034    4.156060
    4.000000    4.435758    4.379372    4.230736
    4.100000    4.120654    4.168097    4.125210
    4.200000    3.770965    3.904533    3.923557
    4.300000    3.426149    3.691914    3.716188
    4.400000    3.130943    3.569965    3.555756
    4.500000    2.928853    3.529180    3.460662
    4.600000    2.857297    3.500618    3.424472
    4.700000    2.951345    3.367144    3.445682
    4.800000    3.198246    3.137662    3.564224
    4.900000    3.505728    3.018974    3.826041
    5.000000    3.762918    3.146953    4.206992
    5.100000    3.927047    3.402990    4.597905
    5.200000    4.012731    3.607073    4.871375
    5.300000    4.044558    3.708262    4.954939
    5.400000    4.045683    3.737198    4.858158
    5.500000    4.021745    3.742281    4.650527
    5.600000    3.954850    3.781884    4.426916
    5.700000    3.845642    3.858620    4.259001
    5.800000    3.746039    3.912481    4.150367
    5.900000    3.696354    3.933237    4.065288
    6.000000    3.669874    3.956927    3.973395
    6.100000    3.628342    3.960594    3.856433
    6.200000    3.563457    3.888056    3.730823
    6.300000    3.469888    3.733345    3.634584
    6.400000    3.349416    3.533895    3.561854
    6.500000    3.227502    3.330312    3.469138
    6.600000    3.112512    3.148883    3.340047
    6.700000    2.986908    2.992542    3.186192
    6.800000    2.836864    2.849049    3.020121
    6.900000    2.658451    2.717224    2.863287
    7.000000    2.491741    2.617025    2.729831
    7.100000    2.397652    2.557483    2.617890
    7.200000    2.373706    2.510511    2.529922
    7.300000    2.376815    2.443775    2.458512
    7.400000    2.395389    2.367380    2.375756
    7.500000    2.428295    2.311355    2.266920
    7.600000    2.441847    2.268682    2.147696
    7.700000    2.399862    2.219647    2.041542
    7.800000    2.305955    2.190159    1.956416
    7.900000    2.199207    2.216678    1.890293
    8.000000    2.108429    2.285219    1.853064
    8.100000    2.038253    2.356378    1.854464
    8.200000    1.983279    2.407313    1.873402
    8.300000    1.918476    2.412123    1.871521
    8.400000    1.819438    2.349403    1.829959
    8.500000    1.707670    2.243255    1.760773
    8.600000    1.628586    2.131306    1.698699
    8.700000    1.592630    2.030038    1.669387
    8.800000    1.572548    1.946049    1.659366
    8.900000    1.540152    1.867690    1.640437
    9.000000    1.495055    1.777527    1.606895
    9.100000    1.450411    1.684675    1.568227
    9.200000    1.406961    1.608802    1.529930
    9.300000    1.370161    1.554711    1.499520
    9.400000    1.353520    1.510902    1.488506
    9.500000    1.354724    1.460251    1.492368
    9.600000    1.358132    1.396375    1.490018
    9.700000    1.350475    1.332112    1.471585
    9.800000    1.334736    1.290227    1.450807
    9.900000    1.332611    1.289369    1.453631
   10.000000    1.358311    1.328979    1.503260
   10.100000    1.395879    1.381679    1.587609
   10.200000    1.413889    1.414157    1.642880
   10.300000    1.396612    1.411210    1.623621
   10.500000    1.321885    1.321064    1.497995
   11.000000    1.370642    1.359722    1.319560
   11.500000    1.461520    1.446393    1.498597
   12.000000    1.350391    1.444606    1.478293
   12.500000    1.420394    1.483787    1.380437
   13.000000    1.563168    1.599587    1.555040
   13.500000    1.531577    1.725198    1.608815
   14.000000    1.564357    1.646472    1.667946
   14.500000    1.509713    1.569381    1.489102
   15.000000    1.542994    1.705271    1.571126
   15.500000    1.754219    1.581111    1.775404
   16.000000    1.919863    1.570054    1.831132
   16.500000    1.760895    1.584486    1.777952
   17.000000    1.636055    1.466068    1.803773
   17.500000    1.508422    1.633803    1.575356
   18.000000    1.460380    1.602701    1.404187
   18.500000    1.399037    1.241880    1.218950
   19.000000    1.253557    1.146080    1.228656
   19.500000    1.126497    1.123927    1.100144
   20.000000    1.000010    1.058660    1.000138
   20.500000    1.016396    1.078691    1.002519
   21.000000    0.960195    1.049495    0.936463
   21.500000    0.815806    0.921742    0.847621
   22.000000    0.738997    0.833239    0.741171
   22.500000    0.682663    0.768417    0.679808
```

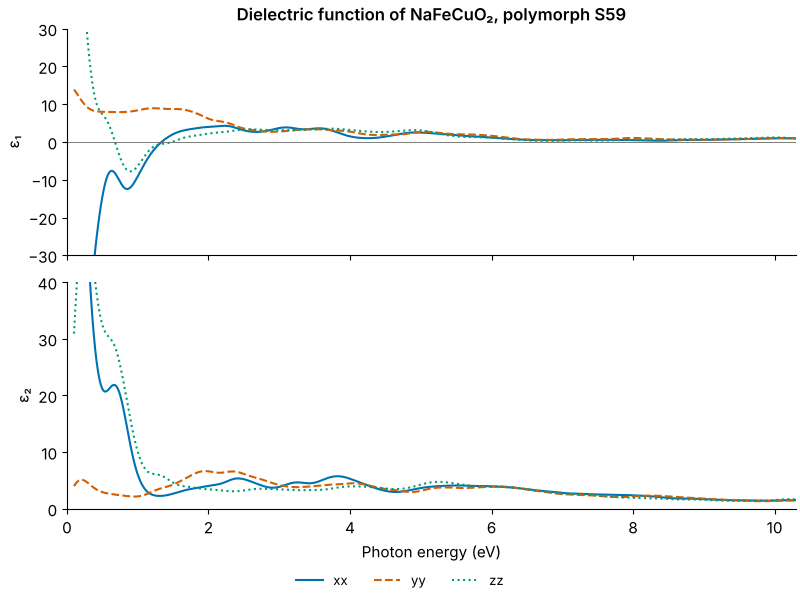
The real (top) and imaginary (bottom) diagonal parts of the dielectric tensor from independent transitions in r²SCAN+rVV10+U, with the free electrons' term. It is drawn from 0.1 eV, with the scales cut.

The table gives the tensor that results, in the axes above, each value as a mean over 0.02 eV. The complex index is n + ik = √ε, the absorption coefficient is α = 4πk/λ, and the reflectance face on is |(√ε − 1)/(√ε + 1)|². In the table n, k and α are those of the mean of the tensor's diagonal, and R is the mean over its three principal polarisations.

| Energy (eV) | ε₁ xx | ε₁ yy | ε₁ zz | ε₂ xx | ε₂ yy | ε₂ zz | n | k | α (1/µm) | R (%) |
| --- | --- | --- | --- | --- | --- | --- | --- | --- | --- | --- |
| 0.2 | -105.65 | 11.12 | 49.48 | 94.20 | 5.12 | 48.49 | 4.271 | 5.767 | 11.69 | 61.6 |
| 0.3 | -51.61 | 9.00 | 25.32 | 46.38 | 4.51 | 49.27 | 3.750 | 4.452 | 13.54 | 58.7 |
| 0.4 | -28.49 | 8.17 | 11.40 | 28.02 | 3.53 | 39.87 | 3.242 | 3.672 | 14.89 | 55.3 |
| 0.5 | -14.54 | 7.99 | 7.33 | 21.15 | 2.93 | 32.48 | 3.092 | 3.049 | 15.45 | 51.0 |
| 0.6 | -8.01 | 7.93 | 4.30 | 21.22 | 2.64 | 30.21 | 3.122 | 2.888 | 17.56 | 48.4 |
| 0.7 | -8.86 | 7.90 | -1.24 | 21.60 | 2.46 | 27.80 | 2.878 | 3.003 | 21.31 | 49.1 |
| 0.8 | -11.94 | 7.92 | -6.18 | 17.51 | 2.31 | 22.32 | 2.351 | 2.987 | 24.22 | 50.8 |
| 0.9 | -11.99 | 8.06 | -7.80 | 11.02 | 2.18 | 15.54 | 1.794 | 2.669 | 24.35 | 52.2 |
| 1.0 | -9.12 | 8.38 | -6.36 | 6.05 | 2.17 | 10.08 | 1.445 | 2.111 | 21.40 | 52.0 |
| 1.1 | -5.66 | 8.75 | -3.71 | 3.49 | 2.45 | 7.11 | 1.441 | 1.510 | 16.84 | 48.5 |
| 1.2 | -2.77 | 8.93 | -1.57 | 2.50 | 2.98 | 6.19 | 1.689 | 1.151 | 14.00 | 40.7 |
| 1.3 | -0.63 | 8.86 | -0.66 | 2.26 | 3.48 | 5.98 | 1.894 | 1.031 | 13.59 | 30.7 |
| 1.4 | 0.93 | 8.75 | -0.38 | 2.36 | 3.85 | 5.41 | 2.008 | 0.965 | 13.69 | 25.2 |
| 1.5 | 2.06 | 8.74 | 0.10 | 2.66 | 4.26 | 4.59 | 2.112 | 0.908 | 13.81 | 23.6 |
| 1.6 | 2.80 | 8.67 | 0.80 | 3.04 | 4.86 | 4.08 | 2.215 | 0.901 | 14.61 | 22.8 |
| 1.7 | 3.25 | 8.37 | 1.33 | 3.36 | 5.54 | 3.89 | 2.278 | 0.936 | 16.13 | 22.7 |
| 1.8 | 3.56 | 7.81 | 1.65 | 3.59 | 6.17 | 3.71 | 2.300 | 0.976 | 17.81 | 22.7 |
| 1.9 | 3.82 | 7.00 | 1.96 | 3.81 | 6.59 | 3.53 | 2.298 | 1.010 | 19.45 | 22.6 |
| 2.0 | 3.98 | 6.16 | 2.23 | 4.04 | 6.61 | 3.43 | 2.277 | 1.030 | 20.88 | 22.5 |
| 2.1 | 4.11 | 5.64 | 2.40 | 4.22 | 6.39 | 3.34 | 2.261 | 1.029 | 21.89 | 22.3 |
| 2.2 | 4.27 | 5.36 | 2.58 | 4.53 | 6.38 | 3.19 | 2.268 | 1.036 | 23.10 | 22.4 |
| 2.3 | 4.17 | 4.89 | 2.84 | 5.03 | 6.55 | 3.08 | 2.265 | 1.079 | 25.16 | 22.8 |
| 2.4 | 3.65 | 4.17 | 3.11 | 5.35 | 6.51 | 3.10 | 2.216 | 1.125 | 27.36 | 23.2 |
| 2.5 | 3.08 | 3.56 | 3.31 | 5.21 | 6.15 | 3.23 | 2.145 | 1.134 | 28.73 | 23.0 |
| 2.6 | 2.74 | 3.22 | 3.35 | 4.81 | 5.71 | 3.42 | 2.085 | 1.115 | 29.37 | 22.4 |
| 2.7 | 2.66 | 2.98 | 3.27 | 4.34 | 5.36 | 3.52 | 2.035 | 1.083 | 29.63 | 21.6 |
| 2.8 | 2.85 | 2.76 | 3.19 | 3.91 | 4.98 | 3.51 | 2.000 | 1.033 | 29.32 | 20.5 |
| 2.9 | 3.26 | 2.69 | 3.15 | 3.71 | 4.55 | 3.47 | 1.997 | 0.978 | 28.76 | 19.7 |
| 3.0 | 3.69 | 2.75 | 3.12 | 3.85 | 4.19 | 3.43 | 2.021 | 0.946 | 28.77 | 19.4 |
| 3.1 | 3.86 | 2.90 | 3.11 | 4.26 | 3.94 | 3.36 | 2.044 | 0.943 | 29.62 | 19.5 |
| 3.2 | 3.67 | 3.10 | 3.15 | 4.60 | 3.82 | 3.29 | 2.051 | 0.951 | 30.85 | 19.6 |
| 3.3 | 3.39 | 3.26 | 3.22 | 4.63 | 3.83 | 3.27 | 2.049 | 0.953 | 31.89 | 19.6 |
| 3.4 | 3.37 | 3.34 | 3.28 | 4.50 | 3.89 | 3.28 | 2.055 | 0.947 | 32.62 | 19.6 |
| 3.5 | 3.56 | 3.37 | 3.33 | 4.60 | 3.99 | 3.30 | 2.080 | 0.953 | 33.80 | 19.9 |
| 3.6 | 3.60 | 3.33 | 3.42 | 5.02 | 4.13 | 3.34 | 2.104 | 0.990 | 36.12 | 20.6 |
| 3.7 | 3.26 | 3.21 | 3.50 | 5.49 | 4.23 | 3.48 | 2.103 | 1.047 | 39.25 | 21.5 |
| 3.8 | 2.66 | 3.09 | 3.49 | 5.73 | 4.29 | 3.69 | 2.072 | 1.102 | 42.45 | 22.2 |
| 3.9 | 2.00 | 2.96 | 3.35 | 5.64 | 4.38 | 3.87 | 2.021 | 1.145 | 45.28 | 22.8 |
| 4.0 | 1.47 | 2.73 | 3.15 | 5.29 | 4.49 | 3.95 | 1.955 | 1.170 | 47.43 | 22.9 |
| 4.1 | 1.16 | 2.39 | 2.98 | 4.82 | 4.48 | 3.94 | 1.884 | 1.171 | 48.68 | 22.7 |
| 4.2 | 1.02 | 2.07 | 2.83 | 4.34 | 4.29 | 3.91 | 1.816 | 1.151 | 48.99 | 22.0 |
| 4.3 | 1.02 | 1.89 | 2.70 | 3.89 | 4.00 | 3.82 | 1.760 | 1.109 | 48.32 | 20.9 |
| 4.4 | 1.15 | 1.85 | 2.63 | 3.47 | 3.71 | 3.70 | 1.726 | 1.051 | 46.85 | 19.5 |
| 4.5 | 1.41 | 1.89 | 2.64 | 3.16 | 3.49 | 3.57 | 1.721 | 0.989 | 45.13 | 18.1 |
| 4.6 | 1.75 | 1.94 | 2.74 | 2.98 | 3.35 | 3.48 | 1.740 | 0.940 | 43.80 | 17.2 |
| 4.7 | 2.11 | 1.99 | 2.90 | 2.98 | 3.18 | 3.49 | 1.776 | 0.906 | 43.17 | 16.8 |
| 4.8 | 2.38 | 2.14 | 3.07 | 3.15 | 3.00 | 3.63 | 1.825 | 0.894 | 43.49 | 16.9 |
| 4.9 | 2.51 | 2.43 | 3.15 | 3.41 | 2.96 | 3.91 | 1.878 | 0.912 | 45.32 | 17.5 |
| 5.0 | 2.49 | 2.67 | 3.07 | 3.66 | 3.16 | 4.26 | 1.915 | 0.963 | 48.82 | 18.7 |
| 5.1 | 2.38 | 2.69 | 2.81 | 3.83 | 3.46 | 4.55 | 1.920 | 1.029 | 53.16 | 19.8 |
| 5.2 | 2.25 | 2.54 | 2.44 | 3.95 | 3.68 | 4.72 | 1.894 | 1.086 | 57.25 | 20.7 |
| 5.3 | 2.11 | 2.33 | 2.05 | 4.02 | 3.76 | 4.73 | 1.852 | 1.125 | 60.46 | 21.2 |
| 5.4 | 1.97 | 2.16 | 1.72 | 4.07 | 3.75 | 4.61 | 1.807 | 1.147 | 62.76 | 21.4 |
| 5.5 | 1.82 | 2.05 | 1.48 | 4.11 | 3.69 | 4.42 | 1.765 | 1.154 | 64.34 | 21.4 |
| 5.6 | 1.65 | 2.01 | 1.35 | 4.09 | 3.66 | 4.23 | 1.731 | 1.153 | 65.43 | 21.3 |
| 5.7 | 1.51 | 1.98 | 1.30 | 4.04 | 3.69 | 4.07 | 1.710 | 1.151 | 66.48 | 21.2 |
| 5.8 | 1.42 | 1.91 | 1.27 | 4.01 | 3.77 | 3.99 | 1.695 | 1.157 | 68.03 | 21.3 |
| 5.9 | 1.30 | 1.78 | 1.21 | 4.00 | 3.83 | 3.98 | 1.676 | 1.174 | 70.18 | 21.5 |
| 6.0 | 1.15 | 1.63 | 1.10 | 3.96 | 3.88 | 3.97 | 1.649 | 1.194 | 72.60 | 21.9 |
| 6.1 | 1.02 | 1.43 | 0.95 | 3.89 | 3.91 | 3.92 | 1.612 | 1.212 | 74.90 | 22.3 |
| 6.2 | 0.90 | 1.19 | 0.81 | 3.82 | 3.89 | 3.83 | 1.570 | 1.225 | 76.97 | 22.6 |
| 6.3 | 0.76 | 0.95 | 0.67 | 3.73 | 3.77 | 3.73 | 1.520 | 1.232 | 78.66 | 22.7 |
| 6.4 | 0.62 | 0.77 | 0.53 | 3.60 | 3.58 | 3.61 | 1.465 | 1.227 | 79.58 | 22.7 |
| 6.5 | 0.55 | 0.67 | 0.41 | 3.44 | 3.38 | 3.44 | 1.415 | 1.208 | 79.57 | 22.4 |
| 6.6 | 0.51 | 0.62 | 0.35 | 3.29 | 3.20 | 3.26 | 1.375 | 1.182 | 79.09 | 21.9 |
| 6.7 | 0.49 | 0.57 | 0.32 | 3.17 | 3.04 | 3.09 | 1.341 | 1.157 | 78.55 | 21.3 |
| 6.8 | 0.46 | 0.55 | 0.31 | 3.07 | 2.87 | 2.93 | 1.309 | 1.130 | 77.85 | 20.8 |
| 6.9 | 0.43 | 0.57 | 0.33 | 2.94 | 2.70 | 2.78 | 1.282 | 1.096 | 76.63 | 20.0 |
| 7.0 | 0.45 | 0.64 | 0.37 | 2.80 | 2.58 | 2.67 | 1.268 | 1.058 | 75.09 | 19.0 |
| 7.1 | 0.50 | 0.70 | 0.42 | 2.71 | 2.52 | 2.60 | 1.266 | 1.030 | 74.14 | 18.3 |
| 7.2 | 0.53 | 0.72 | 0.44 | 2.66 | 2.49 | 2.56 | 1.263 | 1.016 | 74.17 | 17.9 |
| 7.3 | 0.54 | 0.71 | 0.40 | 2.61 | 2.43 | 2.52 | 1.251 | 1.006 | 74.44 | 17.7 |
| 7.4 | 0.56 | 0.71 | 0.36 | 2.55 | 2.36 | 2.43 | 1.235 | 0.990 | 74.29 | 17.4 |
| 7.5 | 0.58 | 0.72 | 0.34 | 2.52 | 2.28 | 2.31 | 1.221 | 0.971 | 73.79 | 16.9 |
| 7.6 | 0.58 | 0.74 | 0.37 | 2.50 | 2.19 | 2.19 | 1.210 | 0.949 | 73.07 | 16.4 |
| 7.7 | 0.57 | 0.80 | 0.41 | 2.47 | 2.10 | 2.11 | 1.204 | 0.925 | 72.20 | 15.8 |
| 7.8 | 0.55 | 0.90 | 0.45 | 2.45 | 2.05 | 2.04 | 1.206 | 0.905 | 71.52 | 15.2 |
| 7.9 | 0.51 | 1.01 | 0.49 | 2.42 | 2.08 | 1.98 | 1.211 | 0.892 | 71.43 | 14.9 |
| 8.0 | 0.47 | 1.06 | 0.53 | 2.37 | 2.17 | 1.93 | 1.214 | 0.888 | 72.02 | 14.9 |
| 8.1 | 0.43 | 1.02 | 0.57 | 2.30 | 2.26 | 1.90 | 1.211 | 0.890 | 73.04 | 14.9 |
| 8.2 | 0.40 | 0.94 | 0.58 | 2.24 | 2.31 | 1.87 | 1.199 | 0.893 | 74.18 | 15.0 |
| 8.3 | 0.36 | 0.83 | 0.58 | 2.15 | 2.31 | 1.84 | 1.177 | 0.891 | 74.97 | 15.0 |
| 8.4 | 0.34 | 0.74 | 0.59 | 2.03 | 2.26 | 1.78 | 1.151 | 0.878 | 74.78 | 14.8 |
| 8.5 | 0.38 | 0.67 | 0.61 | 1.91 | 2.18 | 1.71 | 1.131 | 0.853 | 73.50 | 14.2 |
| 8.6 | 0.45 | 0.63 | 0.66 | 1.82 | 2.09 | 1.65 | 1.124 | 0.825 | 71.94 | 13.4 |
| 8.7 | 0.52 | 0.62 | 0.72 | 1.80 | 2.01 | 1.64 | 1.125 | 0.805 | 71.01 | 12.9 |
| 8.8 | 0.54 | 0.61 | 0.74 | 1.78 | 1.94 | 1.64 | 1.124 | 0.795 | 70.91 | 12.6 |
| 8.9 | 0.54 | 0.60 | 0.73 | 1.75 | 1.88 | 1.63 | 1.114 | 0.786 | 70.87 | 12.4 |
| 9.0 | 0.55 | 0.59 | 0.73 | 1.69 | 1.80 | 1.58 | 1.100 | 0.768 | 70.05 | 12.0 |
| 9.1 | 0.57 | 0.60 | 0.74 | 1.63 | 1.71 | 1.52 | 1.091 | 0.743 | 68.50 | 11.4 |
| 9.2 | 0.61 | 0.63 | 0.79 | 1.58 | 1.64 | 1.46 | 1.089 | 0.715 | 66.70 | 10.7 |
| 9.3 | 0.66 | 0.66 | 0.84 | 1.53 | 1.58 | 1.42 | 1.094 | 0.690 | 65.07 | 10.0 |
| 9.4 | 0.71 | 0.69 | 0.90 | 1.50 | 1.53 | 1.41 | 1.103 | 0.671 | 63.90 | 9.5 |
| 9.5 | 0.76 | 0.72 | 0.94 | 1.49 | 1.47 | 1.41 | 1.111 | 0.655 | 63.05 | 9.1 |
| 9.6 | 0.79 | 0.76 | 0.98 | 1.48 | 1.41 | 1.40 | 1.118 | 0.638 | 62.10 | 8.7 |
| 9.7 | 0.82 | 0.82 | 1.02 | 1.46 | 1.36 | 1.38 | 1.129 | 0.620 | 60.96 | 8.2 |
| 9.8 | 0.86 | 0.91 | 1.09 | 1.44 | 1.33 | 1.38 | 1.146 | 0.603 | 59.93 | 7.8 |
| 9.9 | 0.91 | 0.98 | 1.16 | 1.43 | 1.34 | 1.42 | 1.172 | 0.595 | 59.73 | 7.6 |
| 10.0 | 0.96 | 1.03 | 1.21 | 1.45 | 1.38 | 1.51 | 1.197 | 0.604 | 61.20 | 7.8 |
| 10.1 | 0.98 | 1.04 | 1.18 | 1.48 | 1.42 | 1.64 | 1.209 | 0.627 | 64.16 | 8.3 |
| 10.2 | 0.96 | 1.02 | 1.05 | 1.51 | 1.45 | 1.70 | 1.197 | 0.648 | 66.99 | 8.7 |
| 10.5 | 0.96 | 0.99 | 0.89 | 1.42 | 1.33 | 1.44 | 1.148 | 0.607 | 64.61 | 7.8 |
| 11.0 | 1.12 | 1.31 | 1.14 | 1.45 | 1.35 | 1.31 | 1.225 | 0.559 | 62.37 | 6.9 |
| 11.5 | 1.13 | 1.23 | 1.24 | 1.56 | 1.54 | 1.49 | 1.253 | 0.610 | 71.08 | 8.0 |
| 12.0 | 1.09 | 1.15 | 1.09 | 1.40 | 1.46 | 1.48 | 1.211 | 0.597 | 72.65 | 7.7 |
| 12.5 | 1.27 | 1.27 | 1.17 | 1.56 | 1.47 | 1.44 | 1.258 | 0.591 | 74.84 | 7.6 |
| 13.0 | 1.17 | 1.25 | 1.24 | 1.75 | 1.65 | 1.57 | 1.280 | 0.648 | 85.34 | 8.9 |
| 13.5 | 1.01 | 0.99 | 1.09 | 1.70 | 1.72 | 1.63 | 1.226 | 0.687 | 94.00 | 9.6 |
| 14.0 | 0.90 | 0.93 | 0.96 | 1.69 | 1.60 | 1.60 | 1.185 | 0.688 | 97.65 | 9.7 |
| 14.5 | 0.86 | 0.95 | 1.00 | 1.57 | 1.48 | 1.48 | 1.164 | 0.649 | 95.39 | 8.8 |
| 15.0 | 0.95 | 0.96 | 1.07 | 1.59 | 1.65 | 1.57 | 1.200 | 0.669 | 101.65 | 9.2 |
| 15.5 | 1.00 | 0.79 | 1.02 | 1.75 | 1.53 | 1.72 | 1.193 | 0.698 | 109.65 | 9.9 |
| 16.0 | 0.69 | 0.84 | 0.86 | 1.95 | 1.58 | 1.79 | 1.171 | 0.756 | 122.68 | 11.4 |
| 16.5 | 0.44 | 0.66 | 0.61 | 1.78 | 1.59 | 1.81 | 1.092 | 0.790 | 132.06 | 12.7 |
| 17.0 | 0.34 | 0.69 | 0.42 | 1.62 | 1.48 | 1.81 | 1.047 | 0.782 | 134.81 | 12.9 |
| 17.5 | 0.23 | 0.67 | 0.23 | 1.50 | 1.69 | 1.55 | 1.002 | 0.790 | 140.10 | 13.8 |
| 18.0 | 0.24 | 0.17 | 0.18 | 1.38 | 1.62 | 1.37 | 0.913 | 0.799 | 145.71 | 15.0 |
| 18.5 | 0.17 | 0.16 | 0.25 | 1.32 | 1.24 | 1.23 | 0.857 | 0.736 | 137.91 | 14.1 |
| 19.0 | 0.12 | 0.28 | 0.22 | 1.21 | 1.10 | 1.21 | 0.835 | 0.701 | 135.07 | 13.5 |
| 19.5 | 0.14 | 0.34 | 0.21 | 1.08 | 1.09 | 1.09 | 0.819 | 0.665 | 131.34 | 12.7 |
| 20.0 | 0.16 | 0.32 | 0.24 | 0.97 | 1.05 | 1.03 | 0.801 | 0.634 | 128.55 | 12.2 |
| 20.5 | 0.26 | 0.36 | 0.29 | 1.02 | 1.09 | 1.06 | 0.837 | 0.631 | 131.10 | 11.3 |
| 21.0 | 0.06 | 0.20 | 0.09 | 0.98 | 1.07 | 1.00 | 0.755 | 0.673 | 143.32 | 14.6 |
| 21.5 | 0.06 | 0.16 | 0.08 | 0.81 | 0.95 | 0.87 | 0.702 | 0.625 | 136.25 | 14.7 |
| 22.0 | 0.13 | 0.14 | 0.11 | 0.73 | 0.82 | 0.75 | 0.674 | 0.569 | 126.82 | 13.8 |
| 22.5 | 0.15 | 0.17 | 0.19 | 0.69 | 0.78 | 0.71 | 0.676 | 0.536 | 122.16 | 12.7 |

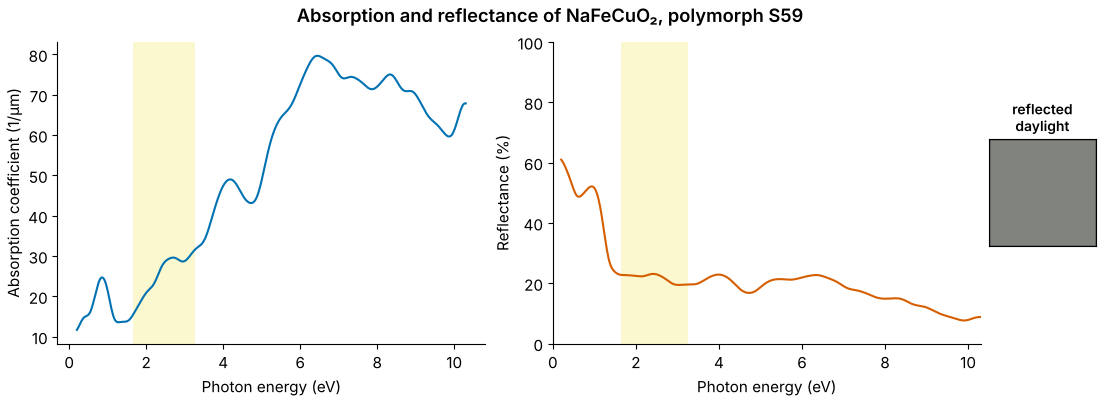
The absorption coefficient of the mean permittivity (left), and the reflectance face on as a mean over polarisations, smoothed by 0.05 eV (middle). Yellow marks the visible range. The square is the colour of reflected daylight.

Reflected daylight has the CIELAB coordinates L* 55, a* -2, b* 2, which is grey.

These are the most prominent peaks of the mean ε₂ between bands below 10 eV, after smoothing by 0.1 eV.

| Energy (eV) | ε₂ |
| --- | --- |
| 2.40 | 4.88 |
| 5.34 | 4.13 |

#### Energy loss and films

A fast electron loses energy in proportion to −Im(1/ε), which peaks at a plasmon, where ε₁ passes through zero. A peak at which ε₁ stays far from zero comes from transitions between bands, and the main plasmon can lie above the range shown. Local fields, which are left out, move such peaks. The curve is highest near the end of its range, and isn't reliable there, since local fields can damp such a rise strongly and the calculated bands are running out.

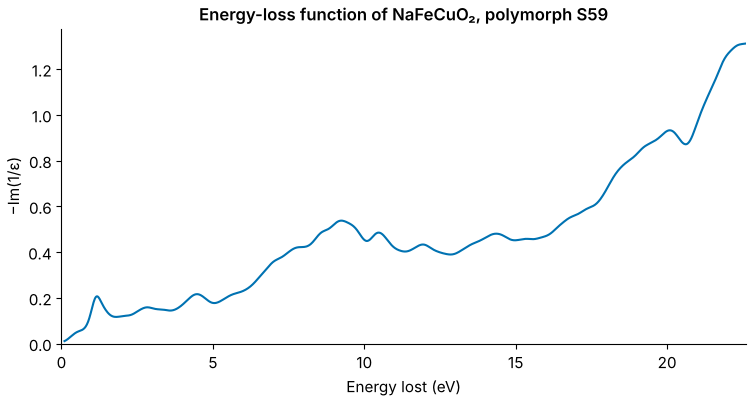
The loss function of the mean permittivity, as fast electrons would see it at small angles, smoothed by 0.1 eV.

| Peak (eV) | −Im(1/ε) | ε₁ there | ε₂ there |
| --- | --- | --- | --- |
| 9.24 | 0.54 | 0.69 | 1.54 |

A free-standing film of thickness d passes the share |(1 − r²) e^(iδ) / (1 − r² e^(2iδ))|² of the light, with r = (√ε − 1)/(√ε + 1) and δ = 2π √ε d/λ. The table gives it in %, for the mean permittivity.

| Wavelength (nm) | 5 nm | 20 nm | 50 nm |
| --- | --- | --- | --- |
| 193 | 60.0 | 19.1 | 1.9 |
| 248 | 65.4 | 27.3 | 7.4 |
| 355 | 72.0 | 34.4 | 14.2 |
| 405 | 75.4 | 39.0 | 17.3 |
| 486 | 74.9 | 38.2 | 16.2 |
| 589 | 78.8 | 43.7 | 20.8 |
| 656 | 80.7 | 46.8 | 23.1 |
| 1064 | 89.3 | 65.7 | 39.6 |
| 1550 | 76.5 | 39.8 | 15.5 |
| 2500 | 79.8 | 45.8 | 20.7 |

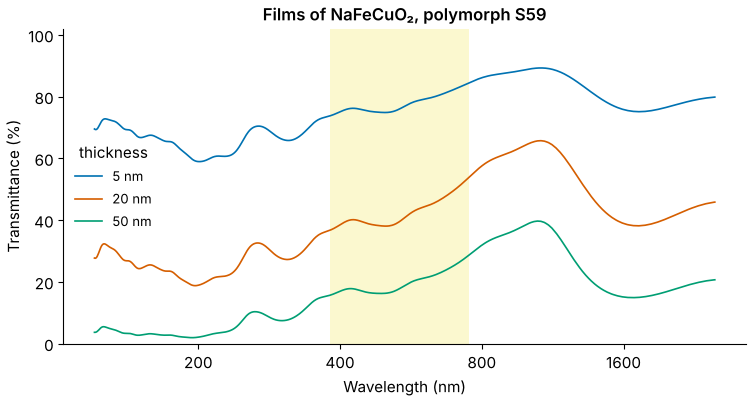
The transmittance of free-standing films of fine grains. Yellow marks the visible range.

#### Error bars

Each value was found again on each mesh alone. Its error bar is their standard deviation. The meshes are close to each other, and all have the same count along a₂ and a₃, so that covers only part of the sampling's error, and not the smearing, the functional or the assumed damping.

|  | Value | 2×2×2 | 3×2×2 | 4×2×2 | ± |
| --- | --- | --- | --- | --- | --- |
| Plasma edge along x, where ε₁ first rises through zero (eV) | 1.34 | left out | 1.25 | 1.48 | 0.16 |
| Plasma energy of the free electrons, as a root mean square (eV) | 1.49 | left out | 1.57 | 1.41 | 0.12 |
| Greatest principal plasma energy (eV) | 2.58 | left out | 2.71 | 2.43 | 0.19 |
| Reflectance at 193 nm (%) | 22.7 | 24.1 | 21.8 | 22.0 | 1.3 |
| Reflectance at 450 nm (%) | 21.0 | 23.5 | 19.4 | 20.1 | 2.2 |
| Reflectance at 589 nm (%) | 22.3 | 21.9 | 22.7 | 22.0 | 0.4 |
| Reflectance at 1550 nm (%) | 50.8 | 49.8 | 54.7 | 52.7 | 2.5 |

#### Limits

The filling is smeared by 0.2 eV, which lowers the plasma energy of a band not much wider than that. The error bars don't cover it.

Along an axis with only two k-points symmetry can cancel the velocity, so VASP's plasma energy along it is probably too low, and a value near zero isn't a result.

n, k, α, the loss function and the films use the plain mean of ε, which is rough wherever ε₁ has unlike signs along the axes.



Further known sources of error: the limited number of empty bands.

## Fermi surface and conduction of NaFeCuO2 (S59)

The bands are VASP's, in r²SCAN, with a Hubbard U where the polymorph has one.

The values are those of state S4, which stands for the polymorph.

The cell, in Å, is the one relaxed in r²SCAN+rVV10, with 60 atoms. Tensors are in its Cartesian frame.

```
    0.0000    -3.0053     0.0000
  -14.9383     1.5027    -0.0332
    1.0620     0.0000   -15.6724
```

The density was found in r²SCAN+U, in VASP, with plane waves to 500 eV on an 11×3×2 mesh. 12 atoms start with a moment (parallel, as in the lowest of the calculated orders), and on the density's mesh the cell ends with 59.03 μB. The moments are kept fully ordered at every temperature. U − J is 2.7 eV on Fe, as fixed by matching HSE06's moment in this compound. The levels were then calculated on an 18×4×4 mesh, at 148 distinct points, and BoltzTraP2's Fourier series carried them to a 165×33×33 one. All that took 11876 s on 60 CPUs (AMD EPYC). These are the levels of the 8 bands that come nearest to the Fermi level, in eV from VASP's value of it, at the 120 points where one is nearest.

| k | Band 304↑ | Band 305↑ | Band 306↑ | Band 245↓ | Band 246↓ | Band 248↓ | Band 250↓ | Band 251↓ |
| --- | --- | --- | --- | --- | --- | --- | --- | --- |
| (0.111, 0, 0.25) | −1.070 | −0.868 | −0.497 | −0.947 | −0.652 | 0.000 | 0.164 | 0.264 |
| (−0.111, 0.25, 0.25) | −1.069 | −0.872 | −0.497 | −0.952 | −0.651 | 0.001 | 0.165 | 0.265 |
| (0.5, 0, 0.5) | −0.628 | −0.001 | 0.696 | −0.066 | 0.005 | 0.083 | 0.402 | 0.422 |
| (0.5, 0.25, 0.5) | −0.628 | −0.001 | 0.696 | −0.066 | 0.010 | 0.089 | 0.409 | 0.416 |
| (0.5, 0.5, 0.5) | −0.628 | −0.001 | 0.696 | −0.066 | 0.005 | 0.083 | 0.403 | 0.423 |
| (0, 0, 0.5) | −1.263 | −1.213 | −0.637 | −1.279 | −0.695 | −0.354 | −0.050 | −0.002 |
| (0.111, 0.25, 0.25) | −1.068 | −0.875 | −0.497 | −0.957 | −0.652 | −0.003 | 0.164 | 0.265 |
| (0.444, 0, 0.25) | −0.316 | 0.066 | 0.756 | −0.004 | 0.077 | 0.118 | 0.277 | 0.355 |
| (−0.111, 0, 0.25) | −1.070 | −0.868 | −0.497 | −0.947 | −0.654 | −0.004 | 0.164 | 0.264 |
| (−0.444, 0.5, 0.25) | −0.316 | 0.066 | 0.756 | −0.004 | 0.072 | 0.121 | 0.272 | 0.360 |
| (0.111, 0, 0) | −0.980 | −0.874 | −0.682 | −0.957 | −0.845 | 0.005 | 0.162 | 0.294 |
| (−0.444, 0.25, 0.25) | −0.316 | 0.066 | 0.756 | −0.005 | 0.067 | 0.136 | 0.289 | 0.336 |
| (−0.111, 0.25, 0) | −0.979 | −0.877 | −0.682 | −0.961 | −0.845 | 0.006 | 0.162 | 0.300 |
| (0.444, −0.25, 0.25) | −0.316 | 0.066 | 0.756 | −0.006 | 0.062 | 0.143 | 0.287 | 0.333 |
| (0.5, 0, 0.25) | −0.627 | −0.007 | 0.685 | −0.057 | 0.036 | 0.111 | 0.291 | 0.321 |
| (0.5, 0.25, 0.25) | −0.627 | −0.007 | 0.685 | −0.057 | 0.043 | 0.119 | 0.293 | 0.314 |
| (0.5, 0.5, 0.25) | −0.627 | −0.007 | 0.685 | −0.057 | 0.036 | 0.110 | 0.291 | 0.320 |
| (0.5, −0.25, 0.25) | −0.627 | −0.007 | 0.685 | −0.057 | 0.043 | 0.118 | 0.294 | 0.314 |
| (0.444, 0.25, 0.25) | −0.316 | 0.066 | 0.756 | −0.008 | 0.058 | 0.142 | 0.258 | 0.360 |
| (0.333, 0, 0) | 0.009 | 0.157 | 0.668 | −0.098 | 0.162 | 0.238 | 0.395 | 0.435 |
| (0.111, 0.25, 0) | −0.979 | −0.881 | −0.681 | −0.965 | −0.846 | 0.009 | 0.163 | 0.306 |
| (−0.444, 0.25, 0) | −0.316 | 0.070 | 0.757 | 0.009 | 0.088 | 0.166 | 0.246 | 0.261 |
| (−0.333, 0.25, 0) | 0.009 | 0.156 | 0.668 | −0.099 | 0.171 | 0.227 | 0.399 | 0.435 |
| (−0.111, 0.5, 0.25) | −1.067 | −0.878 | −0.497 | −0.962 | −0.654 | −0.009 | 0.164 | 0.266 |
| (0.111, −0.25, 0.25) | −1.069 | −0.871 | −0.498 | −0.952 | −0.656 | −0.009 | 0.163 | 0.264 |
| (0.333, 0.25, 0) | 0.010 | 0.158 | 0.670 | −0.096 | 0.135 | 0.249 | 0.386 | 0.427 |
| (0.333, 0.5, 0) | 0.010 | 0.158 | 0.670 | −0.097 | 0.141 | 0.254 | 0.388 | 0.429 |
| (−0.444, 0, 0.25) | −0.316 | 0.066 | 0.756 | −0.010 | 0.052 | 0.152 | 0.268 | 0.342 |
| (−0.444, −0.25, 0.25) | −0.316 | 0.066 | 0.756 | −0.010 | 0.056 | 0.146 | 0.257 | 0.356 |
| (0.444, 0, 0) | −0.316 | 0.070 | 0.757 | 0.011 | 0.075 | 0.148 | 0.252 | 0.273 |
| (0.444, 0.5, 0) | −0.316 | 0.070 | 0.757 | 0.011 | 0.072 | 0.151 | 0.254 | 0.278 |
| (0.444, 0.5, 0.25) | −0.316 | 0.066 | 0.756 | −0.011 | 0.052 | 0.153 | 0.262 | 0.345 |
| (0.111, 0.5, 0) | −0.979 | −0.884 | −0.680 | −0.969 | −0.846 | 0.012 | 0.163 | 0.312 |
| (0.111, 0.5, 0.25) | −1.067 | −0.878 | −0.498 | −0.962 | −0.655 | −0.012 | 0.163 | 0.266 |
| (0.056, −0.25, 0.25) | −1.147 | −1.106 | −0.652 | −1.169 | −0.808 | −0.156 | 0.012 | 0.117 |
| (−0.111, −0.25, 0.25) | −1.068 | −0.874 | −0.498 | −0.957 | −0.656 | −0.012 | 0.163 | 0.266 |
| (−0.056, −0.25, 0.25) | −1.147 | −1.107 | −0.653 | −1.173 | −0.808 | −0.157 | 0.012 | 0.119 |
| (0.056, 0, 0.5) | −1.194 | −1.105 | −0.576 | −1.158 | −0.648 | −0.299 | 0.012 | 0.048 |
| (0.056, 0.25, 0.5) | −1.191 | −1.110 | −0.585 | −1.171 | −0.658 | −0.307 | 0.012 | 0.066 |
| (−0.056, 0.25, 0.5) | −1.192 | −1.109 | −0.582 | −1.167 | −0.655 | −0.305 | 0.012 | 0.060 |
| (0.056, 0.5, 0.5) | −1.188 | −1.114 | −0.591 | −1.179 | −0.666 | −0.313 | 0.012 | 0.085 |
| (0.444, 0.25, 0) | −0.316 | 0.070 | 0.757 | 0.013 | 0.066 | 0.158 | 0.257 | 0.289 |
| (0.056, 0, 0.25) | −1.148 | −1.101 | −0.652 | −1.160 | −0.805 | −0.148 | 0.013 | 0.106 |
| (−0.056, 0, 0.25) | −1.148 | −1.102 | −0.652 | −1.160 | −0.805 | −0.150 | 0.013 | 0.108 |
| (0.056, 0.5, 0.25) | −1.147 | −1.109 | −0.653 | −1.181 | −0.806 | −0.157 | 0.013 | 0.116 |
| (−0.056, 0.5, 0.25) | −1.147 | −1.109 | −0.653 | −1.180 | −0.805 | −0.155 | 0.013 | 0.113 |
| (0.5, 0, 0) | −0.626 | −0.014 | 0.675 | −0.049 | 0.093 | 0.152 | 0.225 | 0.242 |
| (0.5, 0.25, 0) | −0.626 | −0.014 | 0.675 | −0.049 | 0.104 | 0.152 | 0.236 | 0.241 |
| (0.5, 0.5, 0) | −0.626 | −0.014 | 0.675 | −0.049 | 0.094 | 0.152 | 0.225 | 0.242 |
| (0.056, 0.25, 0.25) | −1.148 | −1.105 | −0.653 | −1.172 | −0.803 | −0.148 | 0.014 | 0.105 |
| (−0.056, 0.25, 0.25) | −1.148 | −1.104 | −0.652 | −1.168 | −0.803 | −0.147 | 0.014 | 0.104 |
| (0, 0.25, 0.5) | −1.263 | −1.211 | −0.645 | −1.280 | −0.705 | −0.362 | −0.050 | 0.014 |
| (0.056, 0.5, 0) | −1.130 | −1.061 | −0.812 | −1.166 | −0.975 | −0.143 | 0.017 | 0.167 |
| (−0.222, 0, 0.25) | −0.759 | −0.338 | 0.017 | −0.554 | −0.201 | 0.294 | 0.371 | 0.409 |
| (0.222, 0.5, 0.25) | −0.758 | −0.341 | 0.017 | −0.551 | −0.196 | 0.295 | 0.370 | 0.405 |
| (0.222, −0.25, 0.25) | −0.759 | −0.339 | 0.017 | −0.554 | −0.200 | 0.295 | 0.371 | 0.408 |
| (−0.222, −0.25, 0.25) | −0.758 | −0.341 | 0.017 | −0.551 | −0.197 | 0.295 | 0.370 | 0.407 |
| (0.056, 0.25, 0) | −1.126 | −1.062 | −0.814 | −1.166 | −0.976 | −0.145 | 0.018 | 0.159 |
| (−0.056, 0.25, 0) | −1.124 | −1.062 | −0.814 | −1.166 | −0.976 | −0.146 | 0.018 | 0.154 |
| (0.222, 0, 0.25) | −0.760 | −0.339 | 0.018 | −0.554 | −0.201 | 0.293 | 0.373 | 0.405 |
| (0.222, 0.25, 0.25) | −0.759 | −0.341 | 0.018 | −0.551 | −0.197 | 0.293 | 0.373 | 0.400 |
| (−0.222, 0.25, 0.25) | −0.760 | −0.339 | 0.018 | −0.554 | −0.200 | 0.293 | 0.373 | 0.405 |
| (−0.222, 0.5, 0.25) | −0.758 | −0.341 | 0.018 | −0.550 | −0.196 | 0.293 | 0.373 | 0.402 |
| (0.056, 0, 0) | −1.120 | −1.063 | −0.816 | −1.163 | −0.977 | −0.148 | 0.019 | 0.141 |
| (−0.389, 0.25, 0) | 0.376 | 0.420 | 0.555 | 0.126 | 0.156 | 0.245 | 0.347 | 0.371 |
| (−0.389, 0.25, 0.25) | 0.338 | 0.398 | 0.553 | 0.106 | 0.163 | 0.218 | 0.345 | 0.354 |
| (−0.444, 0.25, 0.5) | −0.315 | 0.063 | 0.755 | −0.019 | 0.061 | 0.112 | 0.375 | 0.417 |
| (−0.389, 0.25, 0.5) | 0.288 | 0.394 | 0.552 | 0.104 | 0.147 | 0.214 | 0.377 | 0.402 |
| (0.278, 0, 0.25) | −0.468 | −0.084 | 0.326 | −0.384 | 0.021 | 0.294 | 0.355 | 0.371 |
| (−0.278, 0.25, 0.25) | −0.468 | −0.084 | 0.326 | −0.385 | 0.021 | 0.294 | 0.355 | 0.371 |
| (0.389, −0.25, 0.25) | 0.338 | 0.398 | 0.553 | 0.113 | 0.154 | 0.219 | 0.341 | 0.356 |
| (−0.278, 0, 0.25) | −0.467 | −0.084 | 0.325 | −0.384 | 0.022 | 0.296 | 0.343 | 0.372 |
| (0.278, 0.25, 0.25) | −0.467 | −0.084 | 0.327 | −0.380 | 0.022 | 0.296 | 0.348 | 0.373 |
| (−0.278, 0.5, 0.25) | −0.467 | −0.084 | 0.327 | −0.380 | 0.022 | 0.295 | 0.349 | 0.373 |
| (0.278, −0.25, 0.25) | −0.467 | −0.084 | 0.325 | −0.385 | 0.022 | 0.295 | 0.344 | 0.373 |
| (0.278, 0, 0.5) | −0.545 | −0.083 | 0.332 | −0.384 | 0.022 | 0.361 | 0.377 | 0.397 |
| (0.444, 0, 0.5) | −0.315 | 0.063 | 0.755 | −0.022 | 0.059 | 0.112 | 0.354 | 0.409 |
| (0.444, 0.25, 0.5) | −0.315 | 0.063 | 0.754 | −0.022 | 0.043 | 0.131 | 0.335 | 0.398 |
| (−0.278, 0.25, 0.5) | −0.545 | −0.083 | 0.332 | −0.384 | 0.022 | 0.361 | 0.378 | 0.394 |
| (0.444, 0.5, 0.5) | −0.315 | 0.063 | 0.755 | −0.022 | 0.058 | 0.117 | 0.348 | 0.405 |
| (0.278, 0, 0) | −0.363 | −0.091 | 0.258 | −0.389 | 0.023 | 0.274 | 0.309 | 0.356 |
| (−0.278, 0.25, 0) | −0.363 | −0.091 | 0.258 | −0.389 | 0.023 | 0.275 | 0.307 | 0.357 |
| (0.278, 0.5, 0.25) | −0.466 | −0.084 | 0.326 | −0.380 | 0.023 | 0.304 | 0.349 | 0.369 |
| (−0.278, −0.25, 0.25) | −0.466 | −0.084 | 0.327 | −0.380 | 0.023 | 0.304 | 0.350 | 0.369 |
| (0.278, 0.25, 0.5) | −0.544 | −0.083 | 0.332 | −0.379 | 0.024 | 0.346 | 0.390 | 0.404 |
| (0.278, 0.5, 0.5) | −0.545 | −0.083 | 0.332 | −0.379 | 0.024 | 0.348 | 0.388 | 0.403 |
| (0.278, 0.25, 0) | −0.362 | −0.090 | 0.259 | −0.385 | 0.028 | 0.266 | 0.323 | 0.339 |
| (0.278, 0.5, 0) | −0.362 | −0.090 | 0.258 | −0.385 | 0.028 | 0.266 | 0.322 | 0.341 |
| (0.389, 0, 0) | 0.377 | 0.420 | 0.556 | 0.123 | 0.163 | 0.239 | 0.342 | 0.372 |
| (0.389, 0, 0.25) | 0.338 | 0.399 | 0.553 | 0.106 | 0.171 | 0.217 | 0.347 | 0.363 |
| (0, 0, 0) | −1.263 | −1.105 | −0.859 | −1.213 | −1.019 | −0.211 | −0.031 | 0.078 |
| (0.389, 0, 0.5) | 0.288 | 0.395 | 0.552 | 0.109 | 0.141 | 0.220 | 0.373 | 0.405 |
| (−0.389, 0, 0.25) | 0.339 | 0.398 | 0.553 | 0.123 | 0.146 | 0.224 | 0.340 | 0.364 |
| (0, 0.25, 0) | −1.263 | −1.104 | −0.857 | −1.211 | −1.017 | −0.209 | −0.036 | 0.095 |
| (0, 0.5, 0) | −1.263 | −1.102 | −0.856 | −1.209 | −1.015 | −0.207 | −0.039 | 0.106 |
| (0, 0.25, 0.25) | −1.263 | −1.160 | −0.710 | −1.251 | −0.860 | −0.210 | −0.046 | 0.040 |
| (0, 0.5, 0.5) | −1.263 | −1.208 | −0.654 | −1.279 | −0.716 | −0.370 | −0.050 | 0.040 |
| (0.222, 0.5, 0.5) | −0.836 | −0.339 | 0.040 | −0.549 | −0.182 | 0.293 | 0.386 | 0.396 |
| (0.222, 0, 0.5) | −0.838 | −0.337 | 0.041 | −0.553 | −0.186 | 0.294 | 0.386 | 0.391 |
| (0.222, 0.25, 0.5) | −0.837 | −0.339 | 0.041 | −0.550 | −0.182 | 0.293 | 0.386 | 0.396 |
| (−0.222, 0.25, 0.5) | −0.838 | −0.337 | 0.041 | −0.553 | −0.185 | 0.294 | 0.386 | 0.391 |
| (0.389, 0.5, 0) | 0.377 | 0.420 | 0.556 | 0.118 | 0.166 | 0.234 | 0.340 | 0.373 |
| (−0.389, 0.5, 0.25) | 0.338 | 0.399 | 0.553 | 0.106 | 0.170 | 0.217 | 0.345 | 0.375 |
| (0.111, 0, 0.5) | −1.131 | −0.866 | −0.421 | −0.945 | −0.529 | −0.149 | 0.161 | 0.180 |
| (0.111, 0.25, 0.5) | −1.128 | −0.872 | −0.427 | −0.955 | −0.536 | −0.155 | 0.164 | 0.194 |
| (−0.111, 0.25, 0.5) | −1.129 | −0.869 | −0.424 | −0.950 | −0.532 | −0.152 | 0.162 | 0.186 |
| (0.111, 0.5, 0.5) | −1.126 | −0.875 | −0.431 | −0.960 | −0.539 | −0.158 | 0.164 | 0.203 |
| (0.389, 0.5, 0.5) | 0.289 | 0.395 | 0.552 | 0.107 | 0.142 | 0.223 | 0.367 | 0.406 |
| (0, 0, 0.25) | −1.263 | −1.164 | −0.709 | −1.254 | −0.862 | −0.211 | −0.047 | 0.045 |
| (0.389, 0.5, 0.25) | 0.339 | 0.398 | 0.553 | 0.122 | 0.149 | 0.229 | 0.339 | 0.373 |
| (0, 0.5, 0.25) | −1.263 | −1.160 | −0.711 | −1.251 | −0.862 | −0.218 | −0.047 | 0.054 |
| (0, −0.25, 0.25) | −1.263 | −1.164 | −0.710 | −1.254 | −0.865 | −0.218 | −0.049 | 0.060 |
| (0.389, 0.25, 0) | 0.377 | 0.420 | 0.556 | 0.114 | 0.167 | 0.229 | 0.347 | 0.373 |
| (0.389, 0.25, 0.25) | 0.339 | 0.399 | 0.553 | 0.109 | 0.166 | 0.222 | 0.342 | 0.383 |
| (0.389, 0.25, 0.5) | 0.289 | 0.395 | 0.552 | 0.102 | 0.147 | 0.222 | 0.360 | 0.407 |
| (−0.389, −0.25, 0.25) | 0.339 | 0.399 | 0.553 | 0.113 | 0.159 | 0.229 | 0.341 | 0.382 |
| (0.167, 0.5, 0.5) | −1.022 | −0.608 | −0.214 | −0.742 | −0.372 | 0.055 | 0.339 | 0.360 |
| (0.167, 0.25, 0.5) | −1.023 | −0.607 | −0.213 | −0.741 | −0.371 | 0.056 | 0.339 | 0.359 |
| (−0.167, 0.25, 0.5) | −1.025 | −0.603 | −0.210 | −0.739 | −0.371 | 0.058 | 0.336 | 0.355 |
| (0.167, 0, 0.5) | −1.025 | −0.602 | −0.210 | −0.738 | −0.371 | 0.059 | 0.335 | 0.355 |

For the density VASP printed:

```
       N       E                     dE             d eps       ncg     rms          rms(c)
DAV:   1     0.145340507865E+05    0.14534E+05   -0.21530E+05 55905   0.281E+03
DAV:   2     0.315843252920E+04   -0.11376E+05   -0.10673E+05 61425   0.110E+03
DAV:   3    -0.113535886121E+02   -0.31698E+04   -0.29381E+04 88680   0.716E+02
DAV:   4    -0.679059646915E+03   -0.66771E+03   -0.60062E+03 95880   0.395E+02
DAV:   5    -0.813338141120E+03   -0.13428E+03   -0.12506E+03 95745   0.243E+02
DAV:   6    -0.835704732014E+03   -0.22367E+02   -0.21582E+02 97920   0.832E+01    0.831E+01
DAV:   7    -0.578115566797E+03    0.25759E+03   -0.33622E+02 85320   0.207E+02    0.500E+01
DAV:   8    -0.571596293520E+03    0.65193E+01   -0.19000E+02 93555   0.130E+02    0.448E+01
DAV:   9    -0.564901043270E+03    0.66953E+01   -0.61899E+01 93435   0.675E+01    0.338E+01
DAV:  10    -0.565668484829E+03   -0.76744E+00   -0.11663E+01 95430   0.331E+01    0.291E+01
DAV:  11    -0.566361799798E+03   -0.69331E+00   -0.69370E+00 91905   0.446E+01    0.203E+01
DAV:  12    -0.566065273929E+03    0.29653E+00   -0.85428E+00 88665   0.257E+01    0.130E+01
DAV:  13    -0.566144861948E+03   -0.79588E-01   -0.17700E+00 91305   0.147E+01    0.772E+00
DAV:  14    -0.566291214193E+03   -0.14635E+00   -0.82598E-01 88260   0.156E+01    0.397E+00
DAV:  15    -0.566317124574E+03   -0.25910E-01   -0.28831E-01 93825   0.576E+00    0.201E+00
DAV:  16    -0.566306216787E+03    0.10908E-01   -0.80943E-02 91995   0.456E+00    0.145E+00
DAV:  17    -0.566303356966E+03    0.28598E-02   -0.30202E-02 91440   0.236E+00    0.969E-01
DAV:  18    -0.566301843530E+03    0.15134E-02   -0.16990E-02 94005   0.162E+00    0.450E-01
DAV:  19    -0.566302594474E+03   -0.75094E-03   -0.10938E-02 95040   0.114E+00    0.271E-01
DAV:  20    -0.566303469073E+03   -0.87460E-03   -0.37314E-03 87810   0.672E-01    0.238E-01
DAV:  21    -0.566304069859E+03   -0.60079E-03   -0.14495E-03 66975   0.446E-01    0.195E-01
DAV:  22    -0.566304632440E+03   -0.56258E-03   -0.12356E-03 59850   0.539E-01    0.148E-01
DAV:  23    -0.566305358453E+03   -0.72601E-03   -0.27896E-03 75855   0.709E-01    0.110E-01
DAV:  24    -0.566305682784E+03   -0.32433E-03   -0.11735E-03 57960   0.416E-01    0.771E-02
DAV:  25    -0.566305812170E+03   -0.12939E-03   -0.82332E-04 56505   0.338E-01    0.527E-02
DAV:  26    -0.566305888752E+03   -0.76581E-04   -0.76427E-04 55455   0.160E-01    0.443E-02
DAV:  27    -0.566305891231E+03   -0.24788E-05   -0.12371E-04 37425   0.138E-01    0.377E-02
DAV:  28    -0.566305925018E+03   -0.33788E-04   -0.11166E-04 33675   0.182E-01    0.242E-02
DAV:  29    -0.566305932154E+03   -0.71361E-05   -0.62835E-05 34215   0.121E-01
   1 F= -.56630593E+03 E0= -.56628135E+03  d E =-.491694E-01  mag=    59.0300
```

### The Fermi surface

Counting the electrons on the fine mesh at 300 K puts the Fermi level +28 meV from VASP's. The sheets are:

| Band | Share of the zone filled | States per eV and cell | Speed (10⁶ m/s) | Width (eV) |
| --- | --- | --- | --- | --- |
| 304↑ | 0.844 | 0.311 | 0.92 | 1.64 |
| 305↑ | 0.695 | 1.31 | 0.25 | 1.63 |
| 306↑ | 0.459 | 0.409 | 0.39 | 1.62 |
| 307↑ | 0.385 | 0.398 | 0.49 | 1.74 |
| 308↑ | 0.054 | 0.310 | 0.57 | 1.58 |
| 244↓ | 0.995 | 0.192 | 0.17 | 1.33 |
| 245↓ | 0.860 | 1.16 | 0.27 | 1.41 |
| 246↓ | 0.605 | 1.65 | 0.17 | 1.21 |
| 247↓ | 0.488 | 0.930 | 0.33 | 1.01 |
| 248↓ | 0.268 | 0.815 | 0.24 | 0.73 |
| 249↓ | 0.200 | 0.859 | 0.18 | 0.56 |
| 250↓ | 0.118 | 1.01 | 0.15 | 0.46 |
| 251↓ | 0.026 | 0.651 | 0.11 | 0.45 |
| 252↓ | 0.003 | 0.101 | 0.086 | 0.40 |

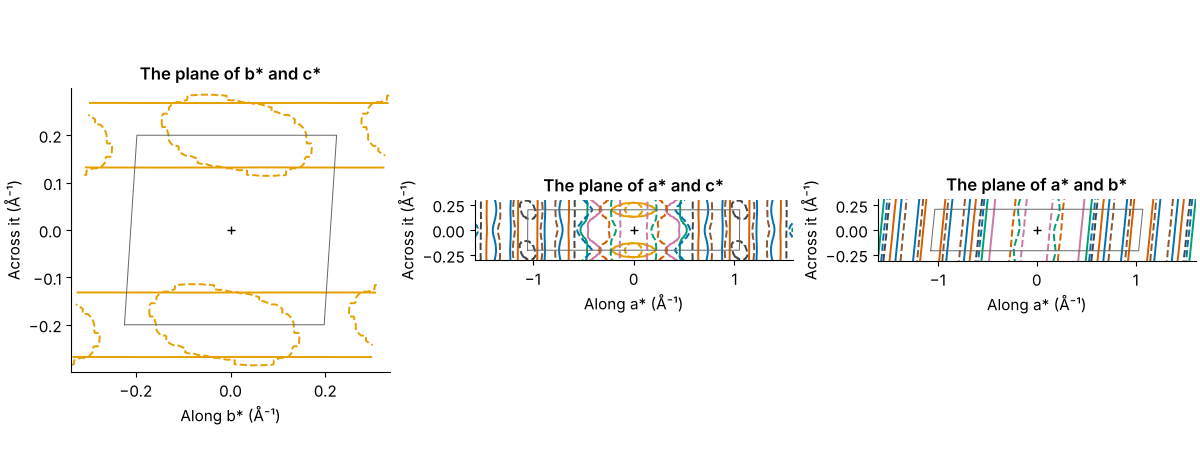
The Fermi surface of NaFeCuO2 (S59), cut by three planes through Γ, which the cross marks. The grey outline is one cell of the reciprocal lattice, whose a*, b* and c* lie along the Cartesian directions (−0.10, −0.99, −0.01), (−1.00, 0.00, −0.07) and (0.00, 0.00, −1.00). Colours tell neighbouring bands apart, and repeat. Dashed lines are those of spin ↓, the minority.

### Conduction

With one time τ between collisions, σ/τ = e² ∑ vv (−∂f/∂E) over a unit volume. At 300 K, in 10¹⁹ S/(m s), it is:

```
    0.055     0.000    -0.314
    0.000    16.811     0.000
   -0.314     0.000     4.749
```

Each principal value gives a plasma energy ħ√(σ/τε₀). With one free path λ instead, σ/λ is the same sum with each term over its speed. In 10¹⁴ S/m² it is:

```
    0.044     0.000    -0.064
    0.000     4.357     0.000
   -0.064     0.000     1.044
```

14 bands cross the Fermi level, with 0.17 states per eV and atom and a root mean square speed of 0.31×10⁶ m/s. The unscreened plasma energies along the principal axes are 0.13, 1.5 and 2.9 eV. The product of the resistivity and the free path is 55×10⁻¹⁶ Ω m², the inverse of the mean σ/λ, which is for grains side by side.

| T (K) | Fermi level (meV) | States per eV and atom | σ/τ (S/(m s)) | σ/τ on the coarser mesh | S (μV/K) | S on the coarser mesh |
| --- | --- | --- | --- | --- | --- | --- |
| 300 | +28 | 0.169 | 7.21×10¹⁹ | 4.07×10¹⁹ | −8.2 | −4.2 |
| 600 | +18 | 0.172 | 7.21×10¹⁹ | 4.12×10¹⁹ | −7.8 | −4.0 |
| 900 | +3 | 0.170 | 7.09×10¹⁹ | 4.14×10¹⁹ | −7.5 | −1.0 |

### Limits

The crystal conducts over twenty times worse along (1.00, 0.00, 0.07) than across it, so band transport hardly applies that way. Two bands touch within 0.1 eV of the Fermi level. The Fourier series rounds that crossing, which tends to make the density of states too high and the speeds too low. A mesh twice as coarse, on the same density, changes the mean σ/τ by 44%, and a Fourier series smooths the places where bands cross. Spin–orbit coupling is left out. The time between collisions wasn't calculated, since that needs the coupling to phonons, so no resistivity is predicted. One time for all carriers often gives a metal's Seebeck coefficient the wrong sign.
